# Simulated properties of Li2Cr2AsBr5, polymorph F2

The nominal charges in Li2Cr2AsBr5 are Li +1, Cr +3, As -3 and Br -1. A structure search gave the polymorphs and their orderings their names. “The learned potential” is the interatomic potential of that search. Our DFT code, like VASP, is a plane-wave DFT code. r²SCAN+EpsX is a hybrid whose share of exact exchange is set by the crystal's calculated ε∞. These logs supplement a report on the compound, whose other calculations supply the inputs that aren't derived here.

F2-1, one ordering of polymorph F2, as relaxed in r²SCAN+rVV10 with no U, in fractional coordinates:
Cm; a 20.961, b 3.661, c 15.384, α 90.0, β 126.3, γ 90.0
Li 2a 0.093 0.500 0.684
Li 2a 0.100 0.500 0.437
Li 2a 0.594 0.000 0.184
Li 2a 0.087 0.500 0.930
Cr 2a 0.937 0.000 0.187
Cr 2a 0.749 0.500 0.180
Cr 2a 0.260 0.000 0.711
Cr 2a 0.926 0.000 0.656
As 2a 0.291 0.500 0.614
As 2a 0.894 0.500 0.752
Br 2a 0.252 0.500 0.821
Br 2a 0.104 0.000 0.563
Br 2a 0.934 0.500 0.545
Br 2a 0.107 0.000 0.321
Br 2a 0.928 0.500 0.067
Br 2a 0.935 0.500 0.302
Br 2a 0.081 0.000 0.803
Br 2a 0.751 0.000 0.064
Br 2a 0.580 0.500 0.046
Br 2a 0.758 0.000 0.299
Li has 5 or 6 Br at 2.62–2.80 Å; Cr has 5 or 6 As/Br at 2.49–2.86 Å; As–As contacts of 2.66 Å.
By those neighbours, the Li polyhedra share corners and edges with one another and form sheets; the Cr polyhedra share edges with one another and form chains. All the bonds between cations and anions together form a three-dimensional network.

A calculation below may use another cell or other axes, or relax the structure again.

## Magnetism of Li2Cr2AsBr5, polymorph F2

These runs look for the magnetic ground state. They fix a Hubbard U, try several fillings of the open shells, and go on to compare spin orders where there are any to compare.

Starting structure, polymorph F2 (state F2-1), as r²SCAN+rVV10 relaxed it
atoms  volume (Å³ an atom)
20     23.776

Our DFT code, linear response in r²SCAN+U, polymorph F2, in a first state, with U in = Cr 4.0 eV, cell repeated 2×1×1
Crystal: 40 atoms, lattice volume = 951.044 Å³
Cr (atom 4 and its equivalents): n₀ = 4.5726, χ₀ = -0.1421 eV⁻¹, χ = -0.1014 eV⁻¹, U = 2.825 eV
Cr (atom 5 and its equivalents): n₀ = 4.5727, χ₀ = -0.1421 eV⁻¹, χ = -0.1014 eV⁻¹, U = 2.825 eV
Cr (atom 6 and its equivalents): n₀ = 4.7705, χ₀ = -0.2641 eV⁻¹, χ = -0.1231 eV⁻¹, U = 4.241 eV
Cr (atom 7 and its equivalents): n₀ = 4.7697, χ₀ = -0.2639 eV⁻¹, χ = -0.1231 eV⁻¹, U = 4.238 eV

Our DFT code, linear response in r²SCAN+U, polymorph F2, in the lowest state of the search below, with U in = Cr 3.53 eV, cell repeated 2×1×1
Crystal: 40 atoms, lattice volume = 951.044 Å³
Cr (atom 4 and its equivalents): n₀ = 4.5857, χ₀ = -0.1462 eV⁻¹, χ = -0.1033 eV⁻¹, U = 2.840 eV
Cr (atom 5 and its equivalents): n₀ = 4.5858, χ₀ = -0.1462 eV⁻¹, χ = -0.1033 eV⁻¹, U = 2.839 eV
Cr (atom 6 and its equivalents): n₀ = 4.7717, χ₀ = -0.2764 eV⁻¹, χ = -0.1260 eV⁻¹, U = 4.229 eV
Cr (atom 7 and its equivalents): n₀ = 4.7710, χ₀ = -0.2762 eV⁻¹, χ = -0.1259 eV⁻¹, U = 4.227 eV

U by element, polymorph F2. The U used comes from the state before the last search, as the mean over that element's sites, and the last column is how far it moves when recalculated in that search's lowest state
element  U used (eV)  from             change (eV)
Cr       3.53         linear response  0.0

Occupation-matrix control in r²SCAN+U, polymorph F2, Cr with 4 electrons: 9 of 9 starts converged (the shell has 5 high-spin fillings), and the lowest 9 are listed
start                     above lowest (eV an ion)  gap (eV)  moments (μB)
↑ z2 xz yz xy, ↓ none     0.0000                    0.97      Cr |m| 3.60 to 3.63
↑ z2 xz x2-y2 xy, ↓ none  0.0000                    0.97      Cr |m| 3.60 to 3.63
↑ xz yz x2-y2 xy, ↓ none  0.4574                    0.46      Cr |m| 3.54 to 3.63
↑ z2 xz yz x2-y2, ↓ none  0.6481                    0.00      Cr |m| 3.51 to 3.62
↑ z2 yz x2-y2 xy, ↓ none  0.6920                    0.10      Cr |m| 3.50 to 3.63
↑ xz yz xy, ↓ xy          1.2250                    0.00      Cr |m| 1.79 to 2.07
↑ xz yz xy, ↓ xz          1.2372                    0.25      Cr |m| 1.80 to 1.81
↑ xz xy, ↓ xz xy          1.6120                    0.63      Cr |m| 0.00 to 0.11
↑ yz xy, ↓ yz xy          3.6685                    1.33      Cr |m| 0.00 to 0.00

Our DFT code, U-ramping in r²SCAN+U, polymorph F2 (some columns)
ramp step   1: up U = 0.0000 eV  F+E_penalty+E_count = -52031.48702434 eV  (n_scf = 31, accepted)
ramp step   2: up U = 0.2500 eV  F+E_penalty+E_count = -52031.11599995 eV  (n_scf = 12, accepted)
ramp step   3: up U = 0.5000 eV  F+E_penalty+E_count = -52030.75050496 eV  (n_scf = 12, accepted)
ramp step   4: up U = 1.0000 eV  F+E_penalty+E_count = -52030.03566525 eV  (n_scf = 12, accepted)
ramp step   5: up U = 1.5000 eV  F+E_penalty+E_count = -52029.34169417 eV  (n_scf = 12, accepted)
ramp step   6: up U = 2.2500 eV  F+E_penalty+E_count = -52028.33824115 eV  (n_scf = 13, accepted)
ramp step   7: up U = 3.0000 eV  F+E_penalty+E_count = -52027.37766729 eV  (n_scf = 13, accepted)
ramp step   8: up U = 3.5300 eV  F+E_penalty+E_count = -52026.72346140 eV  (n_scf = 12, accepted)

The routes to the ground state at that U, polymorph F2. Each is named for its start, which the run is free to leave. The fillings tried have the nominal charge's count of electrons, or one within an electron of it. Where none of them beat the state that the search began with, an element's lowest filling is that state's
route                          E (eV)        gap (eV)  moments (μB)
lowest of all                  -52026.72517  1.057     Cr -3.60,-3.60,+3.63,+3.63
each element's lowest filling  -52026.72346  0.974     Cr +3.60,+3.60,+3.63,+3.63
Our code's search              -52026.72517  1.057     Cr -3.60,-3.60,+3.63,+3.63
U-ramping                      -52026.72346  0.974     Cr +3.60,+3.60,+3.63,+3.63

Unlike fillings after relaxation of the cell and atoms in r²SCAN+U+D4, polymorph F2. The spin orders are calculated on filling 1
state      atoms  volume (Å³ an atom)  space group  E (eV)        gap (eV)  moments (μB)
filling 1  20     24.765               C2/m         -52028.7556   0.684     Cr +3.63,+3.63,+3.75,+3.75 As -0.13,-0.13
filling 2  20     24.585               C2/m         -52026.27308  0.742     Cr +1.81,+1.81,+3.75,+3.75 As -0.13,-0.13

The same in HSE06+D4, polymorph F2
state      E (eV)        gap (eV)  moments (μB)
filling 1  -51917.36336  1.039     Cr +3.59,+3.59,+3.64,+3.64
filling 2  -51914.82755  1.016     Cr +1.82,+1.82,+3.63,+3.63

The primitive cell to which the supercells and wavevectors below refer, and its spins, polymorph F2
a =   0.0000  -3.7030   0.0002  (Å; length 3.703)
b = -10.7116   1.8515  -0.0286  (Å; length 10.871)
c =  -1.5121   1.8521 -12.4910  (Å; length 12.718)
element  fractional position   moment (μB)
Cr       0.9353 0.6891 0.1826  +3.63
Cr       0.2497 0.3160 0.1846  +3.63
Cr       0.2618 0.8011 0.7228  +3.75
Cr       0.9234 0.2040 0.6443  +3.75

Collinear spin orders in r²SCAN+U, polymorph F2: the lowest 14 of 24, each against parallel spins in its own supercell (rows of the matrix on the primitive cell)
supercell    spins         above parallel (meV a primitive cell)  gap (eV)
100/010/001  uudd          -0.702                                 0.67
100/011/003  uuuuuuduuuud  0.155                                  0.67
100/011/002  uuuduudu      0.240                                  0.69
100/011/002  uuuudduu      0.376                                  0.67
100/012/003  uuuuuududdud  1.055                                  0.67
100/020/001  uuuddddu      1.366                                  0.69
100/011/002  uududdud      1.567                                  0.69
100/010/003  uuuuudddduuu  1.637                                  0.67
100/010/001  uduu          2.085                                  0.67
100/020/001  udduduud      2.401                                  0.69
100/020/001  ududdudu      2.503                                  0.70
101/011/003  uuudddududud  167.159                                0.43
101/011/003  uuudududduud  168.327                                0.43
100/020/001  uuuudddd      173.217                                0.43

The order that is called the lowest from here on, polymorph F2
uudd in 100/010/001

Our DFT code, HSE06, polymorph F2, the lowest order, run in supercell 100/010/001
Crystal: 20 atoms, lattice volume = 495.293 Å³
Magnetization: 0.0000 μB (84.0000 up, 84.0000 down)
Absolute magnetization: 17.2662 μB (∫|ρ↑−ρ↓|, with the PAW one-centre terms)
E sigma→0 (E₀):  -51913.096135 eV

Our DFT code, HSE06, polymorph F2, a rival (uuuu in 100/010/001), run in supercell 100/010/001
Crystal: 20 atoms, lattice volume = 495.293 Å³
Magnetization: 16.0000 μB (92.0000 up, 76.0000 down)
Absolute magnetization: 17.2832 μB (∫|ρ↑−ρ↓|, with the PAW one-centre terms)
E sigma→0 (E₀):  -51913.094494 eV

That rival above the lowest order, polymorph F2. It is the closest among the orders that fit one supercell with the lowest, kept their moments before the hybrid and differ from it in the fitted pairs' alignments. The hybrid's difference is rounded to a hundredth of a meV
functional  meV a primitive cell
r²SCAN+U    0.702
HSE06       1.640

The lowest order after its own relaxation in r²SCAN+U+D4, polymorph F2
state         atoms  volume (Å³ an atom)  space group  E (eV)        gap (eV)  moments (μB)
lowest order  20     24.765               C2/m         -52028.75638  0.736     Cr +3.63,+3.63,-3.75,-3.75 As +0.13,+0.13



Our DFT code, the lowest of the runs with spin–orbit coupling, polymorph F2. Fully relativistic potentials give this energy a zero of its own.
r²SCAN+U gives a shell that isn't half full too little orbital moment, in an f shell by several times, so its orbital and total moments here are unreliable
Magnetization: |M| = 0.0004 μB,  M = (-0.0001, +0.0002, -0.0003) μB
E sigma→0 (E₀):  -51982.634046 eV
--- Hubbard shell moments (per corrected site; Tr N in electrons; μ in μ_B) ---
  shell 0 (Cr): Tr N=4.5610  μ_S=(-0.2152, +3.9628, +0.1060)  μ_L=(+0.0003, -0.0005, +0.0002)  μ=(-0.2149, +3.9624, +0.1062)
  shell 1 (Cr): Tr N=4.5610  μ_S=(-0.2152, +3.9629, +0.1060)  μ_L=(+0.0003, -0.0005, +0.0002)  μ=(-0.2149, +3.9624, +0.1062)
  shell 2 (Cr): Tr N=4.7568  μ_S=(+0.2266, -4.1733, -0.1116)  μ_L=(-0.0002, +0.0004, +0.0000)  μ=(+0.2264, -4.1730, -0.1116)
  shell 3 (Cr): Tr N=4.7568  μ_S=(+0.2266, -4.1733, -0.1116)  μ_L=(-0.0002, +0.0004, +0.0000)  μ=(+0.2264, -4.1729, -0.1116)

Our DFT code, high-frequency dielectric tensor by linear response in HSE06, polymorph F2, and the hybrid's share of exact exchange
  4.348    0.010   -0.185
  0.010    6.220    0.014
 -0.185    0.014    3.437
3 / trace = 3 / 14.005 = 0.214
Our DFT code warned that the k-mesh looks too coarse for this response.

On the structure relaxed in r2SCAN+EpsX+D4, polymorph F2 (20 atoms, P-1, 24.009 Å³ an atom). The gaps are between the points of a coarse k-mesh, and so are upper limits
method and order                E (eV)        gap (eV)  net moment (μB)  moments (μB)
r2SCAN+EpsX+D4, lowest order    -52024.17881  1.798     0.0              Cr +3.59,+3.59,-3.57,-3.57
r2SCAN+EpsX+D4, parallel spins  -52024.17498  1.793     16.0             Cr +3.59,+3.59,+3.57,+3.57
HSE06+D4, lowest order          -51917.53543  1.121     0.0              Cr +3.56,+3.56,-3.54,-3.54

The lowest order's own cell after that relaxation, and its moments over 0.3 μB, polymorph F2
a =   0.0102  -3.6879  -0.0002  (Å; length 3.688)
b = -10.5013   1.8735   0.0449  (Å; length 10.667)
c =  -1.4016   1.8474 -12.3989  (Å; length 12.614)
element  fractional position   moment (μB)
Cr       0.9347 0.6877 0.1858  +3.59
Cr       0.2504 0.3175 0.1814  +3.59
Cr       0.2643 0.8068 0.7186  -3.57
Cr       0.9208 0.1983 0.6486  -3.57

### Limits

An order is the lowest only among the collinear ones that were tried, and on the one state of the open shells that they started from. Any temperature is for classical spins with fitted couplings. For an open f shell that isn't half filled, those leave out the shell's large anisotropy, and the temperature is no prediction.

## Charges and bonding of Li2Cr2AsBr5 in polymorph F2

Values are for ordering F2-1 (Cm) alone. It stands for 100% of this polymorph's weight at 300 K, which includes any orderings that have no DFT of their own.

Bader's analysis divides space at the surfaces across which the electron density has no gradient, so that each nucleus has a basin. The basins were found in the density of all electrons, rebuilt from the projector-augmented waves, with the weights of Yu and Trinkle in critic2. The smooth valence density was then added up in them, since a grid can't resolve the cusps at the nuclei.

The cell has 20 atoms, and these vectors in Å, which fix the axes x, y and z and all fractional coordinates: a₁ = (0.0000, -3.6614, 0.0000); a₂ = (-10.4806, 1.8307, 0.0350); a₃ = (-1.4058, 1.8307, -12.3871). The density is that of r²SCAN+rVV10 in VASP at 600 eV, on a 7×3×2 mesh of k-points, and is tabulated on a grid of 64×180×216 points. A Hubbard U − J of 2.1 eV on the d shell of Cr is added, as calculated in VASP for this composition, chosen within the range tried to match HSE06's moment, and the structure is kept as it was relaxed, without a U and with the relaxation's own spins. The spins are in the lowest collinear order that was found for a cell of 20 atoms, with opposed sublattices.

```
       N       E                     dE             d eps       ncg     rms          rms(c)
DAV:   1     0.378094287533E+04    0.37809E+04   -0.67730E+04 13736   0.407E+03
DAV:   2     0.789314076554E+03   -0.29916E+04   -0.28115E+04 14200   0.177E+03
DAV:   3    -0.110368654122E+03   -0.89968E+03   -0.85366E+03 16776   0.695E+02
DAV:   4    -0.281723515092E+03   -0.17135E+03   -0.16504E+03 16896   0.337E+02
DAV:   5    -0.304520683892E+03   -0.22797E+02   -0.22154E+02 17264   0.139E+02
DAV:   6    -0.308087308214E+03   -0.35666E+01   -0.34473E+01 17288   0.453E+01    0.387E+01
DAV:   7    -0.254038396122E+03    0.54049E+02   -0.89157E+01 15640   0.107E+02    0.187E+01
DAV:   8    -0.258620065510E+03   -0.45817E+01   -0.16426E+01 16688   0.291E+01    0.147E+01
DAV:   9    -0.259640640717E+03   -0.10206E+01   -0.38504E+00 16576   0.192E+01    0.801E+00
DAV:  10    -0.259606547399E+03    0.34093E-01   -0.17390E+00 16800   0.101E+01    0.450E+00
DAV:  11    -0.259695356580E+03   -0.88809E-01   -0.66814E-01 17448   0.777E+00    0.166E+00
DAV:  12    -0.259728881957E+03   -0.33525E-01   -0.11184E-01 16552   0.320E+00    0.734E-01
DAV:  13    -0.259728726707E+03    0.15525E-03   -0.24652E-02 17024   0.161E+00    0.414E-01
DAV:  14    -0.259727568469E+03    0.11582E-02   -0.16720E-02 15928   0.808E-01    0.169E-01
DAV:  15    -0.259728054868E+03   -0.48640E-03   -0.23201E-03 16640   0.523E-01    0.117E-01
DAV:  16    -0.259728158557E+03   -0.10369E-03   -0.61245E-04 15456   0.264E-01    0.604E-02
DAV:  17    -0.259728126806E+03    0.31751E-04   -0.42903E-04 16368   0.207E-01    0.311E-02
DAV:  18    -0.259728130390E+03   -0.35838E-05   -0.17282E-04 13840   0.899E-02    0.199E-02
DAV:  19    -0.259728119206E+03    0.11184E-04   -0.10454E-05  7896   0.495E-02    0.119E-02
DAV:  20    -0.259728124404E+03   -0.51984E-05   -0.75701E-06  7656   0.557E-02
   1 F= -.25972812E+03 E0= -.25972812E+03  d E =-.402501E-67  mag=     0.0000
```

This is critic2's table, with the atoms in order of atomic number. Volumes are in bohr³, each of 0.14818 Å³. The last column has the valence electrons in each basin, and the columns cp, ncp and mult, which label the sites, aren't used. Nor are Pop and Lap, the sums of the whole density and its Laplacian, which the cusps spoil.

```
* Integrated atomic properties
# Integrable properties 1 to 4
# Id   cp   ncp   Name  Z   mult     Volume            Pop             Lap          electrons
  1    1    1      Li   3   --   2.56615397E+01  2.09156436E+00 -1.28721610E-01  2.09182760E+00
  2    2    2      Li   3   --   2.62624393E+01  2.09223243E+00 -6.15416665E-04  2.09270529E+00
  3    3    3      Li   3   --   2.59168731E+01  2.09047825E+00  6.05096306E-03  2.09071010E+00
  4    4    4      Li   3   --   2.62561881E+01  2.09309687E+00  1.23562628E-01  2.09285225E+00
  5    5    5      Cr   24  --   8.50487895E+01  2.23269049E+01  1.22950524E-01  1.27216676E+01
  6    6    6      Cr   24  --   8.49987974E+01  2.23795197E+01 -1.25287049E-01  1.27216093E+01
  7    7    7      Cr   24  --   8.47027157E+01  2.19940396E+01 -4.78733445E-02  1.28743106E+01
  8    8    8      Cr   24  --   8.47535724E+01  2.24501379E+01 -2.86180561E-01  1.28737450E+01
  9    9    9      As   33  --   2.08428390E+02  3.21721194E+01 -9.11364709E-02  1.55054463E+01
  10   10   10     As   33  --   2.08794357E+02  3.21410877E+01 -9.57587103E-02  1.55017778E+01
  11   11   11     Br   35  --   2.33966639E+02  3.52795873E+01  6.04899285E-01  7.68938863E+00
  12   12   12     Br   35  --   2.33992239E+02  3.48018393E+01 -7.71358210E-01  7.83513069E+00
  13   13   13     Br   35  --   2.33875256E+02  3.75384809E+01  1.42531194E+00  7.68863315E+00
  14   14   14     Br   35  --   2.48685018E+02  3.52526319E+01  2.37679893E-01  7.86175664E+00
  15   15   15     Br   35  --   2.35859242E+02  3.43162943E+01 -1.44134243E-01  7.64989113E+00
  16   16   16     Br   35  --   2.21679386E+02  3.45166923E+01 -1.56638214E-01  7.68023546E+00
  17   17   17     Br   35  --   2.34170358E+02  3.44570366E+01 -3.92565156E-01  7.83572167E+00
  18   18   18     Br   35  --   2.21631840E+02  3.73857624E+01  2.76824551E-01  7.68082817E+00
  19   19   19     Br   35  --   2.48781939E+02  3.52460706E+01 -2.14477958E-01  7.86156279E+00
  20   20   20     Br   35  --   2.35516135E+02  3.45444157E+01 -3.42532846E-01  7.65019677E+00
------------------------------------------------------------------------------------------------
  Sum                            3.20898172E+03  5.15169992E+02 -1.20137233E-12  1.67999997E+02
```

critic2 took 7.1 s, reading the grids included, with 16 threads (AMD EPYC).

The basins hold 168.000 of the cell's 168 valence electrons, and fill 475.52 of its 475.52 Å³. An atom's charge is the valence count that the calculation gives it, less the electrons N in its basin. Its radius is that of a sphere of the basin's volume.

The moments are sums of VASP's spin density in soft-edged spheres round the atoms, as large as can be without overlapping (radii Cr 1.13 Å). They miss the spin between the spheres, so they can lie below VASP's projected moments.

| Site | Atoms | Fractional position | Valence | N | Charge (e) | Volume (Å³) | Radius (Å) | Moment in a sphere (μB) |
| --- | --- | --- | --- | --- | --- | --- | --- | --- |
| Li1 | 1 | 0.593 0.503 0.684 | 3 | 2.092 | +0.908 | 3.80 | 0.97 | 0.00 |
| Li2 | 1 | 0.600 0.763 0.437 | 3 | 2.093 | +0.907 | 3.89 | 0.98 | 0.00 |
| Li3 | 1 | 0.594 0.003 0.184 | 3 | 2.091 | +0.909 | 3.84 | 0.97 | 0.00 |
| Li4 | 1 | 0.587 0.244 0.930 | 3 | 2.093 | +0.907 | 3.89 | 0.98 | 0.00 |
| Cr1 | 1 | 0.937 0.687 0.187 | 14 | 12.722 | +1.278 | 12.60 | 1.44 | +3.55 |
| Cr2 | 1 | 0.249 0.319 0.180 | 14 | 12.722 | +1.278 | 12.60 | 1.44 | +3.55 |
| Cr3 | 1 | 0.260 0.809 0.711 | 14 | 12.874 | +1.126 | 12.55 | 1.44 | -3.51 |
| Cr4 | 1 | 0.926 0.196 0.656 | 14 | 12.874 | +1.126 | 12.56 | 1.44 | -3.51 |
| As1 | 1 | 0.791 0.969 0.614 | 15 | 15.505 | -0.505 | 30.89 | 1.95 | +0.03 |
| As2 | 1 | 0.394 0.036 0.752 | 15 | 15.502 | -0.502 | 30.94 | 1.95 | +0.03 |
| Br1 | 1 | 0.752 0.682 0.821 | 7 | 7.689 | -0.689 | 34.67 | 2.02 | +0.01 |
| Br2 | 1 | 0.104 0.645 0.563 | 7 | 7.835 | -0.835 | 34.67 | 2.02 | 0.00 |
| Br3 | 1 | 0.434 0.323 0.545 | 7 | 7.689 | -0.689 | 34.66 | 2.02 | +0.01 |
| Br4 | 1 | 0.107 0.892 0.321 | 7 | 7.862 | -0.862 | 36.85 | 2.06 | +0.02 |
| Br5 | 1 | 0.428 0.790 0.067 | 7 | 7.650 | -0.650 | 34.95 | 2.03 | -0.03 |
| Br6 | 1 | 0.435 0.569 0.302 | 7 | 7.680 | -0.680 | 32.85 | 1.99 | -0.02 |
| Br7 | 1 | 0.081 0.359 0.803 | 7 | 7.836 | -0.836 | 34.70 | 2.02 | 0.00 |
| Br8 | 1 | 0.751 0.438 0.064 | 7 | 7.681 | -0.681 | 32.84 | 1.99 | -0.02 |
| Br9 | 1 | 0.080 0.114 0.046 | 7 | 7.862 | -0.862 | 36.87 | 2.06 | +0.02 |
| Br10 | 1 | 0.758 0.217 0.299 | 7 | 7.650 | -0.650 | 34.90 | 2.03 | -0.03 |

For an error bar the charges were found again in r²SCAN+U with lighter settings: 500 eV, a 3×1×1 mesh, a grid of 54×150×180 points and no rVV10.

```
* Integrated atomic properties
# Integrable properties 1 to 4
# Id   cp   ncp   Name  Z   mult     Volume            Pop             Lap          electrons
  1    1    1      Li   3   --   2.59371648E+01  2.09266764E+00 -5.41868126E-02  2.09228375E+00
  2    2    2      Li   3   --   2.65135505E+01  2.09216059E+00 -2.90459544E-03  2.09304679E+00
  3    3    3      Li   3   --   2.61857482E+01  2.09104509E+00  3.46688679E-02  2.09100102E+00
  4    4    4      Li   3   --   2.64990537E+01  2.09213943E+00 -2.64824437E-02  2.09311346E+00
  5    5    5      Cr   24  --   8.49655827E+01  2.21070770E+01  5.65124157E-02  1.27182244E+01
  6    6    6      Cr   24  --   8.49147352E+01  2.19410228E+01  1.00771237E-01  1.27181339E+01
  7    7    7      Cr   24  --   8.44557966E+01  2.32463366E+01  4.31016528E-01  1.28669288E+01
  8    8    8      Cr   24  --   8.44952012E+01  2.34103083E+01 -5.60176717E-01  1.28663838E+01
  9    9    9      As   33  --   2.08522358E+02  3.20357743E+01  8.55701073E-01  1.55104767E+01
  10   10   10     As   33  --   2.08873636E+02  3.20228133E+01 -6.83468197E-02  1.55068388E+01
  11   11   11     Br   35  --   2.34008479E+02  3.42209372E+01  1.71041100E-01  7.69183662E+00
  12   12   12     Br   35  --   2.33776901E+02  3.44426463E+01 -9.65655506E-02  7.83497508E+00
  13   13   13     Br   35  --   2.33906644E+02  3.42511103E+01  1.14183574E-01  7.69105822E+00
  14   14   14     Br   35  --   2.48478645E+02  3.57568774E+01 -2.03353158E-01  7.86139746E+00
  15   15   15     Br   35  --   2.35932246E+02  3.45903493E+01 -4.13403975E-01  7.65163862E+00
  16   16   16     Br   35  --   2.21707376E+02  3.40912307E+01  4.16745711E-02  7.68166825E+00
  17   17   17     Br   35  --   2.33963438E+02  3.43437939E+01  2.05508305E-01  7.83560783E+00
  18   18   18     Br   35  --   2.21656459E+02  3.40846276E+01  3.39622582E-02  7.68223335E+00
  19   19   19     Br   35  --   2.48586846E+02  3.48518769E+01 -1.28151436E-01  7.86124511E+00
  20   20   20     Br   35  --   2.35601853E+02  3.45398435E+01 -4.91468422E-01  7.65190421E+00
------------------------------------------------------------------------------------------------
  Sum                            3.20898172E+03  5.08304638E+02 -2.59375854E-12  1.67999996E+02
```

critic2 took 4.6 s, reading the grids included, with 16 threads (AMD EPYC).

Then they were found with those settings in the hybrid HSE06, with no U.

```
       N       E                     dE             d eps       ncg     rms          rms(c)
DAV:   1    -0.128358873852E+03   -0.12836E+03   -0.47877E+00  1136   0.171E+01    0.278E+00
DAV:   2    -0.128394334342E+03   -0.35460E-01   -0.23563E-01  1376   0.539E+00    0.211E+00
DAV:   3    -0.128386005647E+03    0.83287E-02   -0.25459E-02  1384   0.168E+00    0.155E+00
DAV:   4    -0.128379909645E+03    0.60960E-02   -0.54335E-03  1000   0.659E-01    0.111E+00
DAV:   5    -0.128377081119E+03    0.28285E-02   -0.41221E-03   984   0.492E-01    0.797E-01
DAV:   6    -0.128375815668E+03    0.12655E-02   -0.14812E-03   672   0.444E-01    0.572E-01
DAV:   7    -0.128375206686E+03    0.60898E-03   -0.13467E-03   640   0.427E-01    0.419E-01
DAV:   8    -0.128374910748E+03    0.29594E-03   -0.69231E-04   560   0.430E-01    0.308E-01
DAV:   9    -0.128374810769E+03    0.99980E-04   -0.97810E-04   544   0.401E-01    0.210E-01
DAV:  10    -0.128374767913E+03    0.42856E-04   -0.41398E-04   480   0.379E-01    0.154E-01
DAV:  11    -0.128374758893E+03    0.90193E-05   -0.41003E-04   496   0.355E-01    0.110E-01
DAV:  12    -0.128374765333E+03   -0.64393E-05   -0.31279E-04   480   0.330E-01    0.805E-02
DAV:  13    -0.128374779132E+03   -0.13799E-04   -0.27103E-04   480   0.311E-01    0.590E-02
DAV:  14    -0.128374795904E+03   -0.16772E-04   -0.23087E-04   480   0.279E-01
   1 F= -.12837480E+03 E0= -.12837480E+03  d E =-.665557E-77  mag=    -0.0000
```

```
* Integrated atomic properties
# Integrable properties 1 to 4
# Id   cp   ncp   Name  Z   mult     Volume            Pop             Lap          electrons
  1    1    1      Li   3   --   2.63558126E+01  2.10012992E+00 -5.13093083E-02  2.09970185E+00
  2    2    2      Li   3   --   2.69185968E+01  2.09955072E+00 -1.35003152E-03  2.10037295E+00
  3    3    3      Li   3   --   2.66077700E+01  2.09847064E+00  3.05308625E-02  2.09829553E+00
  4    4    4      Li   3   --   2.69039651E+01  2.09952606E+00 -2.03591939E-02  2.10043344E+00
  5    5    5      Cr   24  --   8.58638987E+01  2.21249284E+01  7.79805161E-02  1.27351029E+01
  6    6    6      Cr   24  --   8.58127980E+01  2.19587601E+01  1.14945123E-01  1.27350252E+01
  7    7    7      Cr   24  --   8.62491109E+01  2.32966369E+01  3.95737244E-01  1.29176319E+01
  8    8    8      Cr   24  --   8.62935013E+01  2.34615159E+01 -3.60881088E-01  1.29170781E+01
  9    9    9      As   33  --   2.07027883E+02  3.19901376E+01  7.06660398E-01  1.54656070E+01
  10   10   10     As   33  --   2.07384197E+02  3.19771744E+01 -1.29217993E-01  1.54618750E+01
  11   11   11     Br   35  --   2.33677650E+02  3.42144679E+01  1.73627017E-01  7.68576455E+00
  12   12   12     Br   35  --   2.33418530E+02  3.44354605E+01 -5.98841693E-02  7.82905092E+00
  13   13   13     Br   35  --   2.33574432E+02  3.42446510E+01  1.20662530E-01  7.68498088E+00
  14   14   14     Br   35  --   2.48157230E+02  3.57503702E+01 -2.17224379E-01  7.85549347E+00
  15   15   15     Br   35  --   2.35437091E+02  3.45819356E+01 -4.25742701E-01  7.64204024E+00
  16   16   16     Br   35  --   2.21188369E+02  3.40826920E+01  3.81373773E-02  7.67183514E+00
  17   17   17     Br   35  --   2.33605239E+02  3.43366015E+01  2.10188601E-01  7.82968374E+00
  18   18   18     Br   35  --   2.21137811E+02  3.40760931E+01  2.88953379E-02  7.67240287E+00
  19   19   19     Br   35  --   2.48258075E+02  3.48453356E+01 -1.22703450E-01  7.85527768E+00
  20   20   20     Br   35  --   2.35109755E+02  3.45314217E+01 -5.08692694E-01  7.64234285E+00
------------------------------------------------------------------------------------------------
  Sum                            3.20898172E+03  5.08305860E+02 -1.77635684E-13  1.67999996E+02
```

The error bar is the root of the sum of the squares of the two changes in each element's mean. It covers the settings and the choice between these two functionals, and not the choice of how to divide space.

| Element | First run (e) | Lighter settings (e) | HSE06 (e) | ± |
| --- | --- | --- | --- | --- |
| Li | +0.908 | +0.908 | +0.900 | 0.007 |
| Cr | +1.202 | +1.208 | +1.174 | 0.034 |
| As | -0.504 | -0.509 | -0.464 | 0.045 |
| Br | -0.743 | -0.744 | -0.737 | 0.008 |

Hirshfeld's rule divides space otherwise. It shares the density at each point among the atoms in proportion to their free, neutral densities, and usually gives smaller charges. Here it was applied to the smooth valence density of the first run.

```
* Integrated atomic properties
# Integrable properties 1 to 4
# Id   cp   ncp   Name  Z   mult     Volume            Pop             Lap          electrons
  1    1    1      Li   3   --   9.59026836E+01  2.92790677E+00  1.74784148E+00  2.90035892E+00
  2    2    2      Li   3   --   1.02141816E+02  2.91657182E+00  1.65889279E+00  2.89244214E+00
  3    3    3      Li   3   --   9.93797147E+01  2.92663391E+00  1.73897221E+00  2.89966111E+00
  4    4    4      Li   3   --   1.02350689E+02  2.91705405E+00  1.66069285E+00  2.89201991E+00
  5    5    5      Cr   24  --   1.46647494E+02  2.33017792E+01  1.38545136E+00  1.36649071E+01
  6    6    6      Cr   24  --   1.46527682E+02  2.33541871E+01  1.39087712E+00  1.36646445E+01
  7    7    7      Cr   24  --   1.40877264E+02  2.28861666E+01  8.65032922E-01  1.37642723E+01
  8    8    8      Cr   24  --   1.41025726E+02  2.33427111E+01  8.68298763E-01  1.37641342E+01
  9    9    9      As   33  --   1.79362801E+02  3.17534057E+01 -1.96385376E-01  1.50689721E+01
  10   10   10     As   33  --   1.79854137E+02  3.17255071E+01 -1.92346688E-01  1.50684802E+01
  11   11   11     Br   35  --   1.93023480E+02  3.47263228E+01 -9.16012218E-01  7.15442261E+00
  12   12   12     Br   35  --   1.78799732E+02  3.40894746E+01 -1.33806784E+00  7.14768371E+00
  13   13   13     Br   35  --   1.93001322E+02  3.69861873E+01 -9.21722140E-01  7.15457388E+00
  14   14   14     Br   35  --   1.87517866E+02  3.45426974E+01 -1.35517992E+00  7.17511471E+00
  15   15   15     Br   35  --   1.96241511E+02  3.37687744E+01 -8.68236278E-01  7.12064777E+00
  16   16   16     Br   35  --   1.82050023E+02  3.39301110E+01 -9.76648158E-01  7.11253583E+00
  17   17   17     Br   35  --   1.78771105E+02  3.37441575E+01 -1.33791356E+00  7.14780740E+00
  18   18   18     Br   35  --   1.81952316E+02  3.67980683E+01 -9.89412951E-01  7.11210438E+00
  19   19   19     Br   35  --   1.87605776E+02  3.45362961E+01 -1.35370749E+00  7.17509420E+00
  20   20   20     Br   35  --   1.95948577E+02  3.39959796E+01 -8.70426892E-01  7.12012011E+00
------------------------------------------------------------------------------------------------
  Sum                            3.20898172E+03  5.15169992E+02 -1.13038467E-11  1.67999997E+02
```

critic2 took 14.9 s, reading the grids included, with 16 threads (AMD EPYC).

| Element | Valence | Mean N | Hirshfeld charge (e) | Bader charge (e) |
| --- | --- | --- | --- | --- |
| Li | 3 | 2.896 | +0.104 | +0.908 |
| Cr | 14 | 13.714 | +0.286 | +1.202 |
| As | 15 | 15.069 | -0.069 | -0.504 |
| Br | 7 | 7.142 | -0.142 | -0.743 |

The nominal charges are oxidation states that were assumed with the composition, and not calculated, so they need not be this structure's. Against them the mean Bader charges are Li +0.91 for +1 (91%), Cr +1.20 for +3 (40%), As -0.50 for -3 (17%) and Br -0.74 for -1 (74%).

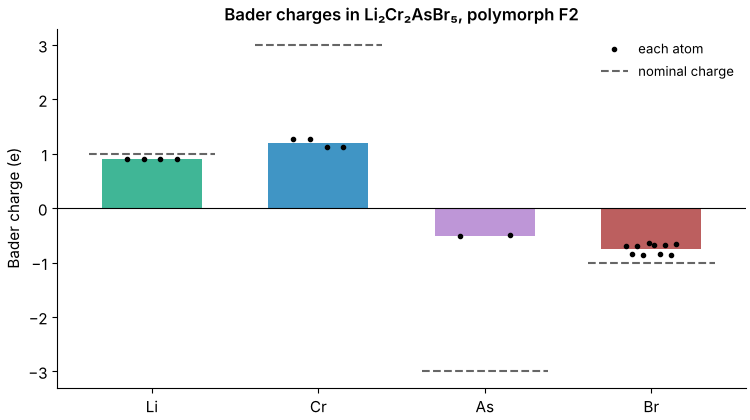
The Bader charge of each atom (dots) and each element's mean (bars), with the assumed nominal charges (dashed).

Neighbours are pairs with no third atom in the sphere that they span, and within 1.2 times either atom's nearest distance, with each distance scaled by the two covalent radii. A contact with under a fifth of the density of the densest one between the same elements is left out, as is one whose line dips twice. Along each pair's straight line the density of all electrons was interpolated, and its least value found. That lies close to the bond critical point of an unbent bond. It is low where closed shells touch, and higher where electrons are shared. Its place divides the distance into two radii.

| Pair | Distance (Å) | In the cell | Least density (e/Å³) | First radius (Å) | Second radius (Å) |
| --- | --- | --- | --- | --- | --- |
| As1–As2 | 2.661 | 2 | 0.387 | 1.33 | 1.33 |
| Cr3–As2 | 2.488 | 1 | 0.404 | 1.14 | 1.34 |
| Cr4–As1 | 2.489 | 1 | 0.404 | 1.14 | 1.34 |
| Cr3–As1 | 2.676 | 2 | 0.303 | 1.20 | 1.47 |
| Cr4–As2 | 2.676 | 2 | 0.303 | 1.20 | 1.47 |
| Cr1–Br5 | 2.527 | 2 | 0.342 | 1.09 | 1.44 |
| Cr2–Br10 | 2.527 | 2 | 0.342 | 1.09 | 1.44 |
| Cr1–Br6 | 2.562 | 2 | 0.313 | 1.10 | 1.46 |
| Cr2–Br8 | 2.562 | 2 | 0.313 | 1.10 | 1.46 |
| Cr4–Br3 | 2.571 | 2 | 0.315 | 1.11 | 1.47 |
| Cr3–Br1 | 2.572 | 2 | 0.314 | 1.11 | 1.47 |
| Cr3–Br2 | 2.650 | 1 | 0.275 | 1.17 | 1.48 |
| Cr4–Br7 | 2.652 | 1 | 0.274 | 1.17 | 1.49 |
| Cr2–Br9 | 2.860 | 1 | 0.194 | 1.29 | 1.57 |
| Cr1–Br4 | 2.862 | 1 | 0.194 | 1.29 | 1.57 |
| Li4–Br9 | 2.623 | 2 | 0.086 | 0.84 | 1.78 |
| Li2–Br4 | 2.624 | 2 | 0.086 | 0.84 | 1.78 |
| Li4–Br7 | 2.626 | 2 | 0.085 | 0.84 | 1.79 |
| Li2–Br2 | 2.627 | 2 | 0.085 | 0.84 | 1.79 |
| Li3–Br4 | 2.679 | 2 | 0.074 | 0.86 | 1.82 |
| Li3–Br9 | 2.680 | 2 | 0.074 | 0.86 | 1.82 |
| Li1–Br1 | 2.684 | 1 | 0.078 | 0.86 | 1.83 |
| Li1–Br3 | 2.693 | 1 | 0.076 | 0.86 | 1.83 |
| Li1–Br7 | 2.711 | 2 | 0.068 | 0.87 | 1.84 |
| Li1–Br2 | 2.713 | 2 | 0.068 | 0.87 | 1.84 |
| Li4–Br8 | 2.764 | 1 | 0.061 | 0.88 | 1.88 |
| Li2–Br6 | 2.776 | 1 | 0.059 | 0.89 | 1.89 |
| Li3–Br10 | 2.790 | 1 | 0.060 | 0.89 | 1.90 |
| Li3–Br5 | 2.801 | 1 | 0.059 | 0.90 | 1.90 |

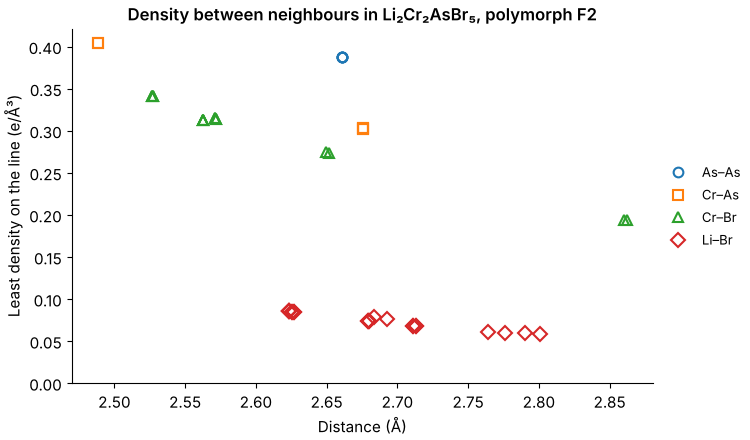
The least electron density on the straight line between each pair of neighbours, against their distance.

This is the density in e/Å³ along the densest contact of each pair of elements, against the share of the way from the first atom to the second.

| Share | As–As, 2.66 Å | Cr–As, 2.49 Å | Cr–Br, 2.53 Å | Li–Br, 2.62 Å |
| --- | --- | --- | --- | --- |
| 0.15 | 17.8 | 14 | 12.3 | 1.51 |
| 0.20 | 4.43 | 7.28 | 6.14 | 0.453 |
| 0.25 | 1.51 | 3.2 | 2.56 | 0.16 |
| 0.30 | 0.813 | 1.42 | 1.07 | 0.0904 |
| 0.35 | 0.577 | 0.721 | 0.52 | 0.0901 |
| 0.40 | 0.467 | 0.472 | 0.358 | 0.118 |
| 0.45 | 0.406 | 0.406 | 0.35 | 0.169 |
| 0.50 | 0.387 | 0.42 | 0.415 | 0.249 |
| 0.55 | 0.406 | 0.483 | 0.536 | 0.372 |
| 0.60 | 0.466 | 0.594 | 0.725 | 0.56 |
| 0.65 | 0.576 | 0.753 | 0.993 | 0.832 |
| 0.70 | 0.812 | 1.09 | 1.37 | 1.22 |
| 0.75 | 1.51 | 2.12 | 2.08 | 1.87 |
| 0.80 | 4.43 | 6.28 | 4.88 | 4.12 |
| 0.85 | 17.8 | 23.5 | 19.9 | 16.7 |

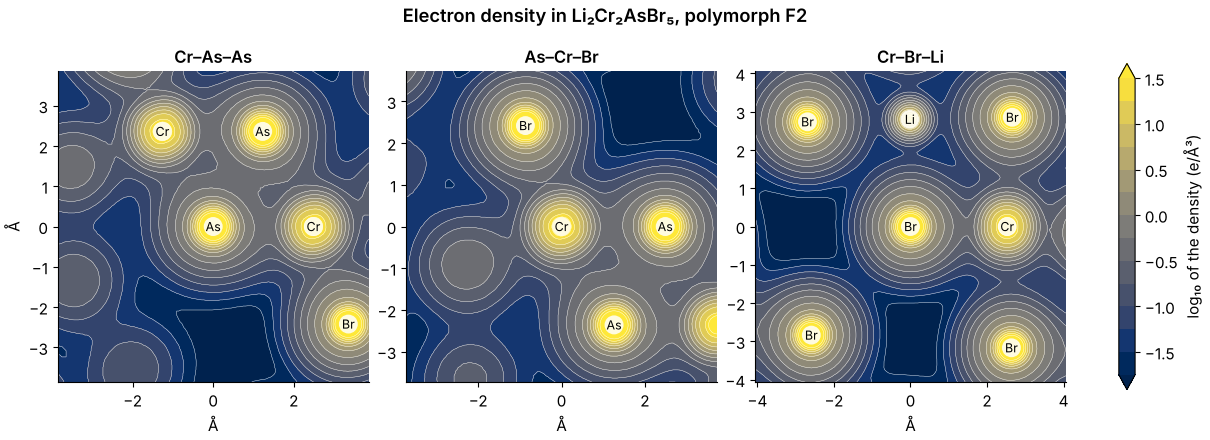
The density of all electrons in planes through Cr–As–As, As–Cr–Br and Cr–Br–Li, with contours a quarter of a decade apart. Atoms within 0.35 Å of a plane are labelled.

The electron localisation function, ELF, is near 1 where electrons pair, 0.5 in a uniform gas, and near 0 between closed shells. It was found from the smooth valence orbitals, as the mean of the two spins', on a grid of 24×64×80 points, so it is only qualitative near a nucleus, and means nothing inside the cores. These are its values along the same lines.

| Share | As–As | Cr–As | Cr–Br | Li–Br |
| --- | --- | --- | --- | --- |
| 0.25 | 0.54 | 0.63 | 0.56 | 0.04 |
| 0.30 | 0.60 | 0.41 | 0.30 | 0.01 |
| 0.35 | 0.60 | 0.20 | 0.10 | 0.05 |
| 0.40 | 0.59 | 0.16 | 0.10 | 0.33 |
| 0.45 | 0.60 | 0.30 | 0.27 | 0.67 |
| 0.50 | 0.61 | 0.52 | 0.59 | 0.79 |
| 0.55 | 0.60 | 0.66 | 0.80 | 0.84 |
| 0.60 | 0.59 | 0.72 | 0.86 | 0.87 |
| 0.65 | 0.60 | 0.74 | 0.88 | 0.88 |
| 0.70 | 0.60 | 0.72 | 0.87 | 0.88 |
| 0.75 | 0.53 | 0.64 | 0.84 | 0.86 |

| Pair | Mean ELF where the density is least |
| --- | --- |
| As–As | 0.61 |
| Cr–As | 0.34 |
| Cr–Br | 0.17 |
| Li–Br | 0.02 |

Its maxima above 0.6 that lie over 0.45 Å from every nucleus mark bonding pairs, lone pairs, or the closed outer shell of an anion or a cation. One this close to a heavy atom can lie inside its core. In a void with almost no density the function is unreliable. Those over 0.5 Å beyond the nearest atom's covalent radius aren't listed. This is the highest beside each site.

| Nearest site | ELF | Fractional position | Distance (Å) | Next nearest | Its distance (Å) |
| --- | --- | --- | --- | --- | --- |
| Br10 | 0.91 | 0.792 0.219 0.362 | 0.79 | Cr2 | 3.02 |
| Br5 | 0.91 | 0.375 0.781 0.000 | 0.85 | Cr1 | 3.01 |
| Br1 | 0.91 | 0.792 0.688 0.888 | 0.83 | Cr3 | 3.03 |
| Br3 | 0.91 | 0.417 0.328 0.475 | 0.87 | Cr4 | 3.08 |
| Br8 | 0.91 | 0.708 0.422 0.000 | 0.84 | Li4 | 2.14 |
| Br6 | 0.90 | 0.458 0.594 0.362 | 0.83 | Li2 | 2.09 |
| Br7 | 0.89 | 0.917 0.344 0.850 | 0.88 | Li4 | 1.80 |
| Br2 | 0.89 | 0.250 0.656 0.512 | 0.87 | Li2 | 1.84 |
| Br4 | 0.89 | 0.292 0.875 0.362 | 0.83 | Li2 | 1.86 |
| Br9 | 0.89 | 0.917 0.062 0.075 | 0.83 | Li3 | 1.91 |
| As2 | 0.85 | 0.417 0.984 0.850 | 1.28 | Cr3 | 2.66 |
| As1 | 0.85 | 0.750 0.016 0.512 | 1.31 | Cr4 | 2.74 |
| Cr2 | 0.78 | 0.375 0.312 0.175 | 0.49 | Br10 | 2.21 |
| Cr1 | 0.78 | 0.083 0.688 0.188 | 0.53 | Br5 | 2.17 |
| Cr3 | 0.77 | 0.250 0.766 0.725 | 0.47 | Br1 | 2.29 |
| Cr4 | 0.77 | 0.917 0.156 0.675 | 0.45 | As1 | 2.18 |

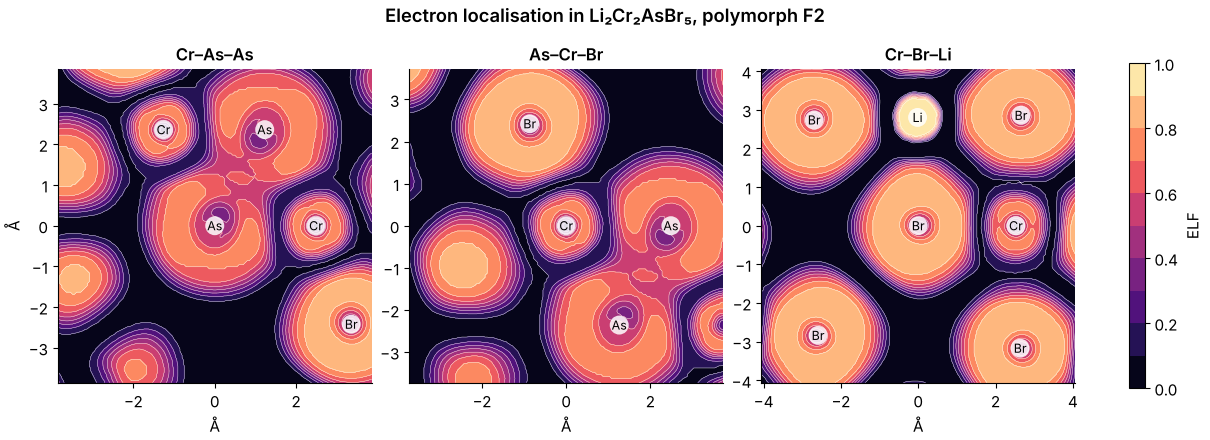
The electron localisation function of the valence electrons in planes through Cr–As–As, As–Cr–Br and Cr–Br–Li. Atoms within 0.35 Å of a plane are labelled, and values inside their cores mean nothing. Any specks or ragged edges where the density is low are numerical noise.

VASP averages an electron's electrostatic energy in the smooth density over a small sphere round each nucleus. Between atoms of one element, a lower energy tends to bind the core electrons more tightly. It isn't a core level, which also feels exchange and correlation, and the true shape of the atom's own shells inside its sphere. So calculated core levels can split by more or less. These are VASP's values in eV, with the atoms in order of atomic number.

```
 average (electrostatic) potential at core
       1 -43.8971       2 -44.0945       3 -44.0555       4 -44.0923       5-100.4354
       6-100.4410       7 -99.8051       8 -99.8050       9 -38.9288      10 -38.9289
      11 -67.9181      12 -68.1602      13 -67.9138      14 -68.0458      15 -68.4415
      16 -68.7288      17 -68.1636      18 -68.7377      19 -68.0476      20 -68.4493
```

| Site | Energy at the core (eV) | Below the element's mean (eV) | Madelung potential of the Bader charges (V) | Of the nominal charges (V) |
| --- | --- | --- | --- | --- |
| Li1 | -43.897 | -0.14 | -8.37 | -9.65 |
| Li2 | -44.094 | +0.06 | -7.55 | -9.49 |
| Li3 | -44.056 | +0.02 | -7.20 | -3.89 |
| Li4 | -44.092 | +0.06 | -7.55 | -9.36 |
| Cr1 | -100.435 | +0.31 | -9.15 | -11.19 |
| Cr2 | -100.441 | +0.32 | -9.13 | -11.16 |
| Cr3 | -99.805 | -0.32 | -9.32 | -35.91 |
| Cr4 | -99.805 | -0.32 | -9.35 | -35.94 |
| As1 | -38.929 | 0.00 | +5.10 | +7.60 |
| As2 | -38.929 | 0.00 | +5.05 | +7.56 |
| Br1 | -67.918 | -0.34 | +5.08 | +7.56 |
| Br2 | -68.160 | -0.10 | +7.97 | +8.66 |
| Br3 | -67.914 | -0.35 | +5.05 | +7.53 |
| Br4 | -68.046 | -0.21 | +8.77 | +12.18 |
| Br5 | -68.442 | +0.18 | +6.06 | +15.90 |
| Br6 | -68.729 | +0.47 | +7.13 | +21.23 |
| Br7 | -68.164 | -0.10 | +7.99 | +8.66 |
| Br8 | -68.738 | +0.48 | +7.16 | +21.26 |
| Br9 | -68.048 | -0.21 | +8.77 | +12.23 |
| Br10 | -68.449 | +0.19 | +6.08 | +15.94 |

The Madelung potentials are Ewald sums over point charges at the other nuclei. A higher one binds electrons more tightly, but it leaves out the atom's own charge and the shapes of its neighbours, so it need not follow small shifts. Their energy, E = ½ Σ qV, is -3.26 eV per atom with the Bader charges and -12.29 with the nominal ones.

## Thermal expansion and heat capacity of polymorph F2

The phonons here are calculated in the learned interatomic potential that was used for the structure search.

A harmonic crystal doesn't expand. A real one does because its frequencies change with strain, so that straining it can lower the phonons' free energy at the cost of some elastic energy. Two routes are taken. The first expands to first order about the static structure, which gives every direction. The second finds the least of the free energy over several volumes, which also gives the bulk modulus against temperature, but it keeps the static shape of the cell at each volume. Neither includes the change of frequency that the phonons' own amplitudes bring.

Polymorph F2's values are those of ordering F2-1 (Cm, 20 atoms) alone. It stands for 100% of the weight at 300 K, which is its own and that of any other orderings that weren't calculated and are assigned to it. It is periodic, so disorder among the sites isn't included.

### Polymorph F2

The ordering (Cm, 20 atoms) was taken from DFT and relaxed again in the learned potential, since phonons need a structure at rest in the forces that are used. Its volume went from 23.776 to 23.665 Å³ per atom, a change of −0.5%, and the furthest that an atom moved within the cell was 0.098 Å. The conventional cell is then a = 20.979, b = 3.644 and c = 15.331 Å, with α = 90.0°, β = 126.1° and γ = 90.0°.

The force constants come from moving each of the 20 atoms of the primitive cell by ±0.02 Å along three axes, in a supercell of 1860 atoms whose shortest repeat is 37.0 Å. On a mesh of 20×6×6 wave vectors, which avoids Γ, the frequencies reach 10.45 THz and average 4.50 THz. The lowest is 0.16 THz, so none is imaginary.

The mesh's modes are spread as follows, per atom of the crystal. Each mode is divided among the elements by their shares of its kinetic energy.

| Frequency (THz) | All | Li | Cr | As | Br |
| --- | --- | --- | --- | --- | --- |
| 0.00 to 0.35 | 0.0017 | 0.0000 | 0.0003 | 0.0002 | 0.0011 |
| 0.35 to 0.70 | 0.0156 | 0.0003 | 0.0029 | 0.0023 | 0.0100 |
| 0.70 to 1.05 | 0.0494 | 0.0007 | 0.0097 | 0.0085 | 0.0305 |
| 1.05 to 1.39 | 0.0782 | 0.0011 | 0.0151 | 0.0094 | 0.0526 |
| 1.39 to 1.74 | 0.1239 | 0.0020 | 0.0234 | 0.0101 | 0.0884 |
| 1.74 to 2.09 | 0.1818 | 0.0038 | 0.0227 | 0.0108 | 0.1445 |
| 2.09 to 2.44 | 0.2308 | 0.0032 | 0.0254 | 0.0132 | 0.1890 |
| 2.44 to 2.79 | 0.1739 | 0.0035 | 0.0178 | 0.0128 | 0.1398 |
| 2.79 to 3.14 | 0.1989 | 0.0035 | 0.0289 | 0.0233 | 0.1432 |
| 3.14 to 3.48 | 0.2585 | 0.0068 | 0.0597 | 0.0367 | 0.1552 |
| 3.48 to 3.83 | 0.1829 | 0.0055 | 0.0205 | 0.0075 | 0.1494 |
| 3.83 to 4.18 | 0.1558 | 0.0068 | 0.0110 | 0.0262 | 0.1118 |
| 4.18 to 4.53 | 0.0486 | 0.0037 | 0.0029 | 0.0082 | 0.0338 |
| 4.53 to 4.88 | 0.1401 | 0.0244 | 0.0039 | 0.0336 | 0.0783 |
| 4.88 to 5.23 | 0.1415 | 0.0739 | 0.0046 | 0.0156 | 0.0474 |
| 5.23 to 5.57 | 0.0854 | 0.0246 | 0.0231 | 0.0207 | 0.0170 |
| 5.57 to 5.92 | 0.0838 | 0.0285 | 0.0228 | 0.0180 | 0.0145 |
| 5.92 to 6.27 | 0.0650 | 0.0232 | 0.0243 | 0.0086 | 0.0088 |
| 6.27 to 6.62 | 0.0829 | 0.0372 | 0.0286 | 0.0058 | 0.0114 |
| 6.62 to 6.97 | 0.0824 | 0.0499 | 0.0219 | 0.0020 | 0.0086 |
| 6.97 to 7.32 | 0.0682 | 0.0409 | 0.0183 | 0.0003 | 0.0088 |
| 7.32 to 7.66 | 0.1179 | 0.0550 | 0.0435 | 0.0034 | 0.0160 |
| 7.66 to 8.01 | 0.0864 | 0.0364 | 0.0357 | 0.0034 | 0.0109 |
| 8.01 to 8.36 | 0.1389 | 0.0278 | 0.0814 | 0.0141 | 0.0156 |
| 8.36 to 8.71 | 0.0719 | 0.0197 | 0.0393 | 0.0039 | 0.0089 |
| 8.71 to 9.06 | 0.0389 | 0.0269 | 0.0085 | 0.0013 | 0.0021 |
| 9.06 to 9.41 | 0.0326 | 0.0301 | 0.0016 | 0.0001 | 0.0009 |
| 9.41 to 9.76 | 0.0222 | 0.0205 | 0.0010 | 0.0001 | 0.0006 |
| 9.76 to 10.10 | 0.0226 | 0.0213 | 0.0008 | 0.0000 | 0.0005 |
| 10.10 to 10.45 | 0.0192 | 0.0184 | 0.0005 | 0.0000 | 0.0002 |

#### Heat capacity and entropy

With x = hν/kT, a mode adds k·x²eˣ/(eˣ − 1)² to the heat capacity, k[x/(eˣ − 1) − ln(1 − e⁻ˣ)] to the entropy, and hν/2 + kT ln(1 − e⁻ˣ) to the free energy. These are averaged over the mesh, and given per atom. The mean square frequency is 25.90 THz², which corresponds to a Debye temperature of (h/k)·√(5⟨ν²⟩/3) = 315 K.

| T (K) | Free energy (meV) | Energy (meV) | Entropy (k) | Cv (k) | Cv (J/(g K)) |
| --- | --- | --- | --- | --- | --- |
| 0 | 27.94 | 27.94 | 0.0000 | 0.0000 | 0.0000 |
| 30 | 27.76 | 28.38 | 0.2376 | 0.5282 | 0.0741 |
| 40 | 27.48 | 28.96 | 0.4319 | 0.8341 | 0.1171 |
| 50 | 27.01 | 29.81 | 0.6486 | 1.1136 | 0.1563 |
| 75 | 25.01 | 32.84 | 1.2117 | 1.6682 | 0.2342 |
| 100 | 21.81 | 36.87 | 1.7470 | 2.0465 | 0.2873 |
| 125 | 17.51 | 41.57 | 2.2328 | 2.2997 | 0.3228 |
| 150 | 12.23 | 46.72 | 2.6682 | 2.4709 | 0.3468 |
| 200 | −0.92 | 57.85 | 3.4101 | 2.6737 | 0.3753 |
| 250 | −16.97 | 69.62 | 4.0194 | 2.7813 | 0.3904 |
| 300 | −35.42 | 81.75 | 4.5325 | 2.8442 | 0.3992 |
| 350 | −55.93 | 94.10 | 4.9742 | 2.8837 | 0.4048 |
| 400 | −78.21 | 106.58 | 5.3610 | 2.9100 | 0.4085 |
| 450 | −102.06 | 119.16 | 5.7049 | 2.9284 | 0.4111 |
| 500 | −127.32 | 131.81 | 6.0142 | 2.9417 | 0.4129 |
| 600 | −181.53 | 157.24 | 6.5522 | 2.9592 | 0.4154 |
| 700 | −240.01 | 182.79 | 7.0092 | 2.9699 | 0.4169 |
| 800 | −302.16 | 208.42 | 7.4063 | 2.9769 | 0.4179 |
| 900 | −367.53 | 234.09 | 7.7572 | 2.9817 | 0.4186 |
| 1000 | −435.75 | 259.80 | 8.0716 | 2.9852 | 0.4190 |

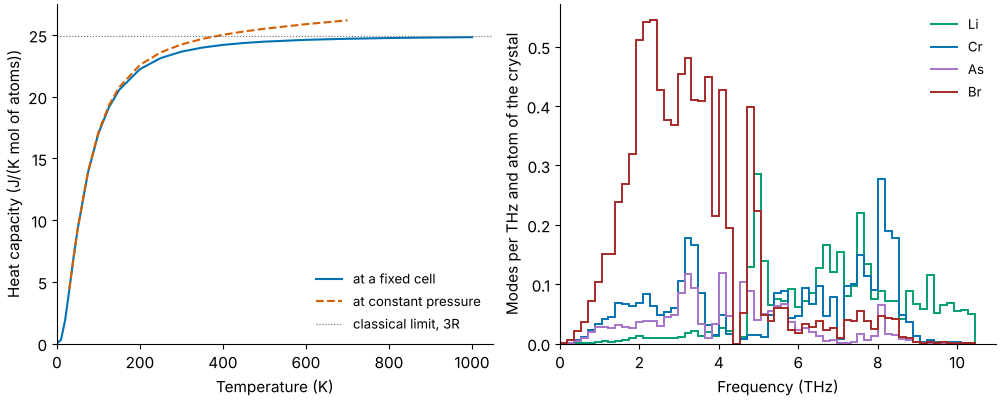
The lattice's heat capacity in F2 (left), and the density of the phonons from which it comes, divided among the elements by their shares of each mode's kinetic energy (right). The curve at constant pressure ends before the strain from warming passes 1.7% in the mean or 3% in one direction.

#### Stiffness

The cell was strained by ±0.6% in each of the six Voigt directions, with shears as engineering strains, and its atoms were relaxed each time. x, y and z are the Cartesian axes in which the conventional cell's unit vectors are a = (−1.000, 0.000, 0.000), b = (0.000, 1.000, 0.000), c = (0.590, 0.000, −0.808). Stresses are in GPa, and positive in tension.

| Strain | xx | yy | zz | yz | xz | xy | Energy (meV/atom) | Largest shift (Å) |
| --- | --- | --- | --- | --- | --- | --- | --- | --- |
| +xx | 0.250 | 0.074 | 0.067 | 0.000 | −0.031 | 0.000 | 0.111 | 0.009 |
| −xx | −0.262 | −0.079 | −0.071 | 0.000 | 0.034 | 0.000 | 0.115 | 0.010 |
| +yy | 0.075 | 0.477 | 0.059 | 0.000 | −0.002 | 0.000 | 0.213 | 0.005 |
| −yy | −0.077 | −0.494 | −0.062 | 0.000 | 0.003 | 0.000 | 0.218 | 0.005 |
| +zz | 0.066 | 0.058 | 0.166 | 0.000 | −0.021 | 0.000 | 0.074 | 0.014 |
| −zz | −0.072 | −0.063 | −0.177 | 0.000 | 0.022 | 0.000 | 0.078 | 0.013 |
| +yz | 0.000 | 0.000 | −0.002 | 0.063 | 0.000 | −0.003 | 0.028 | 0.011 |
| −yz | 0.000 | 0.000 | −0.002 | −0.063 | 0.000 | 0.003 | 0.028 | 0.011 |
| +xz | −0.032 | −0.003 | −0.023 | 0.000 | 0.052 | 0.000 | 0.023 | 0.011 |
| −xz | 0.033 | 0.002 | 0.020 | 0.000 | −0.050 | 0.000 | 0.022 | 0.012 |
| +xy | −0.002 | −0.001 | −0.001 | −0.003 | 0.000 | 0.090 | 0.040 | 0.009 |
| −xy | −0.002 | −0.001 | −0.001 | 0.003 | 0.000 | −0.090 | 0.040 | 0.009 |

Each column of the stiffness is the difference between two such stresses over 0.012. So C₁₁ = (0.250 − (−0.262))/0.012 = 42.7 GPa. Making the matrix symmetric and giving it the relaxed structure's symmetry changes no entry by more than 0.1 GPa.

| C (GPa) | xx | yy | zz | yz | xz | xy |
| --- | --- | --- | --- | --- | --- | --- |
| xx | 42.7 | 12.7 | 11.5 | 0.0 | −5.4 | 0.0 |
| yy | 12.7 | 80.9 | 10.1 | 0.0 | −0.5 | 0.0 |
| zz | 11.5 | 10.1 | 28.6 | 0.0 | −3.6 | 0.0 |
| yz | 0.0 | 0.0 | 0.0 | 10.4 | 0.0 | −0.5 |
| xz | −5.4 | −0.5 | −3.6 | 0.0 | 8.5 | 0.0 |
| xy | 0.0 | 0.0 | 0.0 | −0.5 | 0.0 | 14.9 |

Its least eigenvalue is 7.4 GPa, so it resists every strain. Its inverse is the compliance S, and one over the sum of S's upper left nine entries is the static bulk modulus under even pressure, 19.3 GPa.

#### Grüneisen parameters

The force constants were calculated again in each of the twelve strained cells. A mode with eigenvector e and angular frequency ω then has γᵢ = −⟨e|∂D/∂εᵢ|e⟩/(2ω²) = −∂ln ω/∂εᵢ, where D is the dynamical matrix, and its volume parameter is the mean of γ along x, y and z. The optical modes at Γ are these. Each tensor is given the relaxed structure's symmetry, since a supercell can have less. Modes within 0.005 THz share their mean. No separate long-range electric term is added to the phonons, so the splitting of longitudinal from transverse optical modes is missing at Γ and rough near it.

| Mode | THz | Mostly | γ xx | γ yy | γ zz | γ volume |
| --- | --- | --- | --- | --- | --- | --- |
| 4 | 0.75 | Br 64% | 0.17 | 1.98 | 4.67 | 2.27 |
| 5 | 0.85 | Br 57% | 0.85 | 1.73 | 4.25 | 2.28 |
| 6 | 1.13 | Br 42% | 3.54 | 1.83 | 2.66 | 2.67 |
| 7 | 1.24 | Br 71% | 2.76 | 1.25 | 2.63 | 2.21 |
| 8 | 1.25 | Br 76% | 2.62 | 0.66 | 1.18 | 1.49 |
| 9 | 1.42 | Br 61% | 0.92 | 0.50 | 0.79 | 0.74 |
| 10 | 1.49 | Br 84% | 2.98 | 1.83 | 1.91 | 2.24 |
| 11 | 1.68 | Br 70% | 1.43 | 3.23 | 1.34 | 2.00 |
| 12 | 1.77 | Br 78% | 4.36 | 1.22 | 1.59 | 2.39 |
| 13 | 1.85 | Br 79% | 1.00 | −0.33 | 0.60 | 0.42 |
| 14 | 1.94 | Br 85% | 3.87 | 0.95 | 1.76 | 2.20 |
| 15 | 2.00 | Br 89% | 0.63 | 1.32 | 1.43 | 1.12 |
| 16 | 2.15 | Br 85% | 2.04 | 0.98 | 2.32 | 1.78 |
| 17 | 2.18 | Br 82% | 1.53 | 1.72 | 1.19 | 1.48 |
| 18 | 2.36 | Br 97% | 1.36 | 0.62 | 2.46 | 1.48 |
| 19 | 2.37 | Br 97% | 1.19 | 2.49 | 2.12 | 1.93 |
| 20 | 2.40 | Br 81% | 0.56 | 0.43 | 0.35 | 0.45 |
| 21 | 2.77 | Br 53% | 2.21 | 3.13 | 0.69 | 2.01 |
| 22 | 2.82 | Br 92% | 2.01 | 0.78 | 0.74 | 1.18 |
| 23 | 3.10 | Br 91% | 1.18 | 0.40 | 1.11 | 0.90 |
| 24 | 3.18 | Br 54% | 1.95 | 0.27 | 0.63 | 0.95 |
| 25 | 3.25 | Cr 46% | 1.85 | 0.31 | 0.48 | 0.88 |
| 26 | 3.27 | Br 89% | 2.00 | 0.10 | 0.64 | 0.91 |
| 27 | 3.34 | Br 84% | 1.05 | 0.33 | 0.89 | 0.75 |
| 28 | 3.40 | Br 74% | 1.05 | 0.77 | 0.97 | 0.93 |
| 29 | 3.53 | Cr 53% | 0.45 | −0.76 | −0.39 | −0.23 |
| 30 | 3.68 | Br 99% | −0.02 | 1.90 | 0.60 | 0.82 |
| 31 | 3.72 | Br 100% | −0.10 | 1.79 | 0.71 | 0.80 |
| 32 | 3.88 | Br 94% | 0.66 | 0.87 | 1.67 | 1.07 |
| 33 | 4.03 | Br 67% | 1.74 | 0.64 | 0.94 | 1.11 |
| 34 | 4.33 | As 49% | 1.61 | 0.78 | 0.42 | 0.93 |
| 35 | 4.72 | As 75% | −0.82 | 1.72 | −0.18 | 0.24 |
| 36 | 4.80 | Br 51% | −1.44 | 0.11 | −0.35 | −0.56 |
| 37 | 4.90 | Br 97% | 0.31 | 0.74 | 0.43 | 0.49 |
| 38 | 5.06 | Li 51% | 0.41 | 0.20 | 0.22 | 0.28 |
| 39 | 5.42 | Cr 36% | 2.49 | 1.19 | 0.87 | 1.52 |
| 40 | 5.46 | Li 81% | 3.08 | −0.34 | 1.01 | 1.25 |
| 41 | 5.48 | Li 96% | 3.04 | 4.82 | 4.48 | 4.11 |
| 42 | 5.55 | Li 71% | −1.54 | −0.14 | −0.42 | −0.70 |
| 43 | 5.99 | As 62% | −0.95 | −0.20 | −0.09 | −0.41 |
| 44 | 6.08 | Cr 71% | 1.13 | 1.64 | 0.33 | 1.03 |
| 45 | 6.26 | Li 96% | 1.03 | 2.50 | 1.42 | 1.65 |
| 46 | 6.27 | Cr 58% | 1.03 | 2.50 | 1.42 | 1.65 |
| 47 | 6.38 | Cr 54% | 1.34 | 0.91 | 0.25 | 0.84 |
| 48 | 6.51 | Li 85% | 2.13 | 4.04 | 3.31 | 3.16 |
| 49 | 7.40 | Cr 72% | 0.18 | 1.69 | 0.43 | 0.77 |
| 50 | 7.43 | Cr 72% | 0.23 | 1.68 | 0.40 | 0.77 |
| 51 | 7.46 | Li 64% | 2.48 | −0.38 | −0.07 | 0.68 |
| 52 | 7.49 | Li 94% | 1.28 | 2.84 | 2.35 | 2.16 |
| 53 | 7.50 | Li 94% | 1.22 | 2.98 | 2.30 | 2.17 |
| 54 | 8.34 | Cr 42% | 0.92 | 1.47 | 0.77 | 1.06 |
| 55 | 8.49 | Cr 72% | −0.04 | 1.35 | 0.25 | 0.52 |
| 56 | 8.52 | Cr 63% | 0.68 | 0.68 | 0.20 | 0.52 |
| 57 | 8.75 | Cr 63% | 0.51 | 1.23 | 0.18 | 0.64 |
| 58 | 8.88 | Li 66% | 1.16 | 1.46 | 1.32 | 1.31 |
| 59 | 9.81 | Li 92% | 0.59 | 2.24 | 1.38 | 1.40 |
| 60 | 10.37 | Li 96% | 0.75 | 2.00 | 1.14 | 1.29 |

Over the whole mesh, with the branches numbered by frequency at each wave vector:

| Branch | Range (THz) | Mean γ | Its standard deviation | Heat capacity at 300 K (k) | Mostly |
| --- | --- | --- | --- | --- | --- |
| 1 | 0.16 to 2.00 | 0.92 | 0.40 | 0.996 | Br 73% |
| 2 | 0.21 to 2.03 | 0.98 | 0.48 | 0.996 | Br 67% |
| 3 | 0.36 to 2.06 | 1.54 | 0.46 | 0.995 | Br 74% |
| 4 | 0.69 to 2.11 | 1.59 | 0.51 | 0.995 | Br 72% |
| 5 | 0.75 to 2.19 | 1.52 | 0.55 | 0.994 | Br 72% |
| 6 | 0.98 to 2.25 | 1.33 | 0.58 | 0.993 | Br 71% |
| 7 | 1.11 to 2.27 | 1.38 | 0.51 | 0.993 | Br 73% |
| 8 | 1.17 to 2.35 | 1.44 | 0.35 | 0.992 | Br 76% |
| 9 | 1.34 to 2.39 | 1.37 | 0.36 | 0.991 | Br 80% |
| 10 | 1.44 to 2.46 | 1.30 | 0.49 | 0.991 | Br 77% |
| 11 | 1.46 to 2.50 | 1.33 | 0.49 | 0.990 | Br 82% |
| 12 | 1.72 to 2.59 | 1.26 | 0.48 | 0.989 | Br 79% |
| 13 | 1.77 to 2.76 | 1.18 | 0.47 | 0.988 | Br 79% |
| 14 | 1.91 to 2.81 | 0.98 | 0.26 | 0.987 | Br 77% |
| 15 | 1.98 to 2.96 | 0.89 | 0.27 | 0.986 | Br 78% |
| 16 | 2.02 to 3.01 | 0.87 | 0.32 | 0.985 | Br 76% |
| 17 | 2.11 to 3.09 | 0.86 | 0.27 | 0.984 | Br 78% |
| 18 | 2.24 to 3.12 | 0.92 | 0.40 | 0.983 | Br 79% |
| 19 | 2.34 to 3.16 | 0.86 | 0.40 | 0.983 | Br 70% |
| 20 | 2.39 to 3.28 | 0.88 | 0.42 | 0.982 | Br 67% |
| 21 | 2.59 to 3.34 | 0.93 | 0.37 | 0.980 | Br 68% |
| 22 | 2.74 to 3.37 | 1.04 | 0.41 | 0.979 | Br 65% |
| 23 | 2.93 to 3.44 | 0.88 | 0.32 | 0.978 | Br 65% |
| 24 | 3.02 to 3.50 | 0.88 | 0.31 | 0.977 | Br 65% |
| 25 | 3.16 to 3.56 | 0.83 | 0.21 | 0.976 | Br 72% |
| 26 | 3.25 to 3.62 | 0.81 | 0.18 | 0.975 | Br 72% |
| 27 | 3.28 to 3.71 | 0.62 | 0.39 | 0.974 | Br 68% |
| 28 | 3.36 to 3.72 | 0.62 | 0.37 | 0.973 | Br 64% |
| 29 | 3.40 to 3.92 | 1.00 | 0.29 | 0.972 | Br 82% |
| 30 | 3.57 to 3.99 | 0.98 | 0.10 | 0.970 | Br 84% |
| 31 | 3.72 to 4.08 | 0.96 | 0.13 | 0.967 | Br 74% |
| 32 | 3.74 to 4.13 | 1.00 | 0.14 | 0.966 | Br 75% |
| 33 | 4.03 to 4.23 | 1.01 | 0.07 | 0.964 | Br 72% |
| 34 | 4.10 to 4.34 | 0.99 | 0.18 | 0.963 | Br 70% |
| 35 | 4.63 to 4.76 | 0.05 | 0.18 | 0.954 | As 48% |
| 36 | 4.69 to 4.86 | −0.08 | 0.28 | 0.953 | Br 63% |
| 37 | 4.72 to 4.92 | 0.48 | 0.38 | 0.952 | Br 72% |
| 38 | 4.91 to 5.10 | 0.29 | 0.36 | 0.949 | Li 55% |
| 39 | 4.94 to 5.41 | −0.08 | 0.39 | 0.947 | Li 58% |
| 40 | 4.99 to 5.59 | 1.09 | 0.87 | 0.944 | Li 60% |
| 41 | 5.10 to 5.68 | 0.81 | 0.91 | 0.940 | As 40% |
| 42 | 5.38 to 5.80 | 0.68 | 0.81 | 0.936 | As 32% |
| 43 | 5.62 to 6.08 | 1.48 | 0.74 | 0.931 | Cr 34% |
| 44 | 5.81 to 6.27 | 2.53 | 1.06 | 0.925 | Li 51% |
| 45 | 6.12 to 6.49 | 1.53 | 0.55 | 0.918 | Cr 42% |
| 46 | 6.28 to 6.78 | 2.12 | 0.66 | 0.913 | Li 63% |
| 47 | 6.28 to 6.96 | 1.49 | 0.60 | 0.910 | Cr 49% |
| 48 | 6.50 to 7.34 | 2.40 | 0.21 | 0.904 | Li 84% |
| 49 | 6.98 to 7.43 | 1.76 | 0.64 | 0.896 | Li 60% |
| 50 | 7.26 to 7.60 | 0.79 | 0.11 | 0.890 | Cr 52% |
| 51 | 7.41 to 7.81 | 1.26 | 0.68 | 0.886 | Cr 44% |
| 52 | 7.48 to 8.03 | 1.12 | 0.61 | 0.883 | Li 44% |
| 53 | 7.54 to 8.12 | 1.21 | 0.52 | 0.877 | Li 49% |
| 54 | 7.71 to 8.40 | 1.14 | 0.39 | 0.872 | Cr 43% |
| 55 | 8.04 to 8.48 | 0.73 | 0.11 | 0.868 | Cr 64% |
| 56 | 8.06 to 8.54 | 0.82 | 0.16 | 0.865 | Cr 56% |
| 57 | 8.21 to 8.89 | 0.99 | 0.36 | 0.859 | Cr 47% |
| 58 | 8.35 to 8.99 | 1.03 | 0.38 | 0.854 | Li 47% |
| 59 | 9.02 to 10.09 | 1.39 | 0.05 | 0.830 | Li 93% |
| 60 | 9.29 to 10.45 | 1.25 | 0.10 | 0.815 | Li 94% |

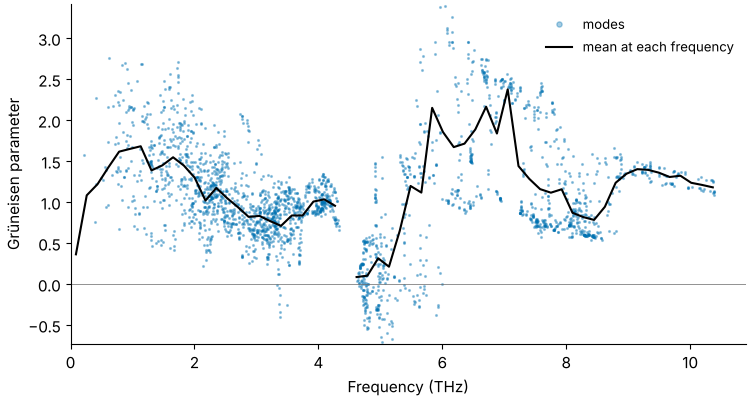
The volume Grüneisen parameters of 2,500 modes of F2 picked at random from the mesh, of which 22 lie outside the plot. A positive one softens as the crystal swells. Modes with a negative one hold 4.2% of the heat capacity at 300 K.

#### Expansion to first order

Warming at a fixed cell builds up a thermal pressure, positive in compression, whose slope with temperature is Σ c·γᵢ/V over the modes, where c is a mode's heat capacity. Letting the cell yield turns that into α = S·Σ c·γ/V. At 300 K, Cv = 2.8442 k per atom and V = 23.665 Å³ per atom, so Cv/V = 1.6593 MPa/K.

| Direction | γ, weighted by heat capacity | Thermal pressure's slope (MPa/K) | α (10⁻⁶/K) |
| --- | --- | --- | --- |
| xx | 1.087 | 1.803 | 26.53 |
| yy | 1.220 | 2.025 | 16.60 |
| zz | 0.893 | 1.482 | 33.59 |
| yz | 0.000 | 0.000 | 0.00 |
| xz | −0.234 | −0.388 | −13.71 |
| xy | 0.000 | 0.000 | 0.00 |

The first three add up to a volume coefficient of 76.7×10⁻⁶/K, and the shears are engineering strains. The tensor's principal values are 16.6, 22.3, 37.8×10⁻⁶/K. Zero-point motion alone swells the static cell by 0.79% in volume. The heat capacity at constant pressure adds T·V·α·C·α, which is 0.0702 k per atom at 300 K.

| T (K) | γ = αBV/Cv | α along a (10⁻⁶/K) | along b | along c | α volume | Volume over the static one (%) | Cp (J/(K mol of atoms)) |
| --- | --- | --- | --- | --- | --- | --- | --- |
| 30 | 1.218 | 8.73 | 1.14 | 6.39 | 19.46 | 0.813 | 4.395 |
| 40 | 1.108 | 12.55 | 2.29 | 9.07 | 27.97 | 0.837 | 6.944 |
| 50 | 1.041 | 15.48 | 3.61 | 11.66 | 35.10 | 0.869 | 9.277 |
| 75 | 0.963 | 20.13 | 6.99 | 18.09 | 48.59 | 0.975 | 13.922 |
| 100 | 0.931 | 22.61 | 9.79 | 23.62 | 57.67 | 1.108 | 17.117 |
| 125 | 0.916 | 24.03 | 11.84 | 27.77 | 63.73 | 1.261 | 19.279 |
| 150 | 0.907 | 24.89 | 13.29 | 30.75 | 67.82 | 1.425 | 20.763 |
| 200 | 0.898 | 25.82 | 15.07 | 34.45 | 72.66 | 1.778 | 22.572 |
| 250 | 0.894 | 26.27 | 16.03 | 36.47 | 75.22 | 2.148 | 23.590 |
| 300 | 0.891 | 26.53 | 16.60 | 37.67 | 76.72 | 2.528 | 24.232 |
| 350 | 0.890 | 26.68 | 16.96 | 38.43 | 77.66 | 2.914 | 24.677 |
| 400 | 0.889 | 26.79 | 17.20 | 38.94 | 78.28 | 3.304 | 25.012 |
| 450 | 0.888 | 26.86 | 17.37 | 39.30 | 78.72 | 3.697 | 25.279 |
| 500 | 0.888 | 26.91 | 17.49 | 39.55 | 79.04 | 4.091 | 25.503 |
| 600 | 0.887 | 26.97 | 17.65 | 39.90 | 79.45 | 4.884 | 25.874 |
| 700 | 0.887 | 27.01 | 17.75 | 40.11 | 79.71 | 5.680 | 26.186 |

Under 30 K the mesh is too coarse for the few modes that count. By 800 K the strain from warming has passed 1.7% in the mean or 3% in one direction, and a theory of first order gives no value.

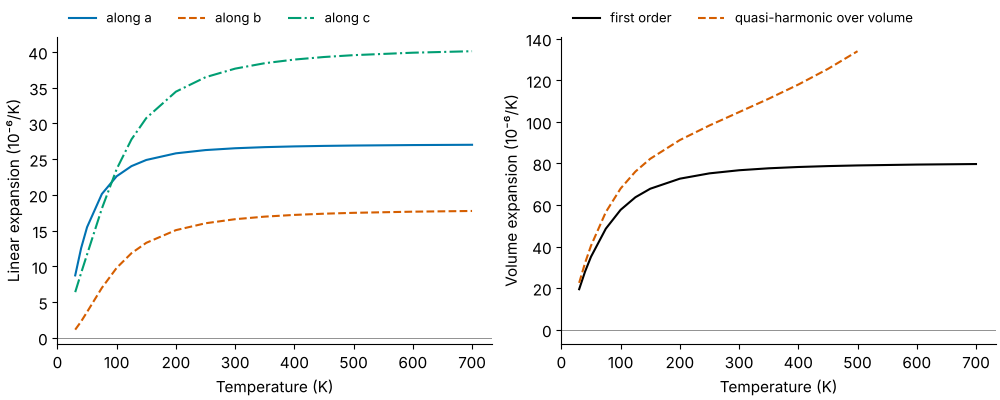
The coefficients of thermal expansion of F2, along the conventional cell's axes to first order (left) and of its volume (right). The first-order curves end before the strain from warming passes 1.7% in the mean or 3% in one direction. The quasi-harmonic curve ends where its least free energy leaves the volumes in the fit, or at 1,000 K.

#### The quasi-harmonic approximation over volume

At each of these volumes the cell's shape and the atoms were relaxed in the static potential, and the phonons were calculated again. Energies are in meV per atom, the static one being measured from the static minimum.

| Change (%) | Volume (Å³/atom) | Static energy | Static pressure (GPa) | Lowest mode (THz) | Mean (THz) | Phonons' free energy at 0 K | 300 K | 600 K | 900 K | In the fit |
| --- | --- | --- | --- | --- | --- | --- | --- | --- | --- | --- |
| −3.5 | 22.836 | 1.93 | 0.786 | 0.19 | 4.662 | 28.92 | −32.37 | −175.65 | −358.76 | no |
| −2.0 | 23.191 | 0.60 | 0.419 | 0.18 | 4.589 | 28.47 | −33.74 | −178.29 | −362.70 | yes |
| −1.0 | 23.428 | 0.15 | 0.200 | 0.17 | 4.544 | 28.19 | −34.63 | −179.99 | −365.23 | yes |
| 0.0 | 23.665 | 0.00 | 0.000 | 0.16 | 4.504 | 27.94 | −35.42 | −181.53 | −367.52 | yes |
| 1.0 | 23.901 | 0.14 | −0.187 | 0.16 | 4.471 | 27.74 | −36.08 | −182.81 | −369.43 | yes |
| 2.0 | 24.138 | 0.55 | −0.365 | 0.16 | 4.437 | 27.53 | −36.77 | −184.14 | −371.42 | yes |
| 3.5 | 24.493 | 1.62 | −0.599 | 0.14 | 4.373 | 27.13 | −38.14 | −186.79 | −375.37 | yes |
| 5.0 | 24.848 | 3.17 | −0.791 | 0.13 | 4.317 | 26.78 | −39.36 | −189.17 | −378.92 | yes |
| 7.0 | 25.321 | 5.82 | −0.999 | 0.12 | 4.260 | 26.42 | −40.73 | −191.84 | −382.90 | yes |
| 9.5 | 25.913 | 9.88 | −1.184 | 0.10 | 4.206 | 26.09 | −41.95 | −194.22 | −386.45 | no |

Modes that are imaginary or under 0.1 THz are left out of the sums, and take their entropy with them. So the fit uses the longest run of volumes round the static one in which a real lowest mode keeps a third of its frequency, the share that is left out changes by under 0.05%, the cell relaxed, and the results lie on smooth curves.

The static energy is fitted by a third-order Birch–Murnaghan curve, which gives the calculated pressures within 0.02 GPa, and the phonons' free energy by a parabola, which misses it at 300 K by at most 0.149 meV per atom. Their sum F is least at the equilibrium volume. There B = V·∂²F/∂V², α = (∂s/∂V)/B with s the entropy, and Cp = Cv + T·V·B·α².

| T (K) | Volume (Å³/atom) | B (GPa) | α volume (10⁻⁶/K) | The same to first order | Cp (J/(K mol of atoms)) |
| --- | --- | --- | --- | --- | --- |
| 0 | 23.8613 | 18.9 | 0.0 | 0.0 | 0.000 |
| 50 | 23.8826 | 18.7 | 40.4 | 35.1 | 9.365 |
| 75 | 23.9119 | 18.5 | 56.6 | 48.6 | 14.030 |
| 100 | 23.9491 | 18.2 | 67.9 | 57.7 | 17.234 |
| 125 | 23.9923 | 17.9 | 76.1 | 63.7 | 19.402 |
| 150 | 24.0402 | 17.6 | 82.2 | 67.8 | 20.890 |
| 200 | 24.1451 | 16.9 | 91.3 | 72.7 | 22.714 |
| 250 | 24.2595 | 16.2 | 98.3 | 75.2 | 23.761 |
| 300 | 24.3831 | 15.5 | 104.7 | 76.7 | 24.451 |
| 350 | 24.5151 | 14.7 | 111.1 | 77.7 | 24.965 |
| 400 | 24.6557 | 13.9 | 118.0 | 78.3 | 25.393 |
| 450 | 24.8064 | 13.2 | 125.5 | 78.7 | 25.782 |
| 500 | 24.9677 | 12.4 | 134.0 | 79.0 | 26.164 |

By 600 K the least free energy has left the volumes in the fit, and no value is given.

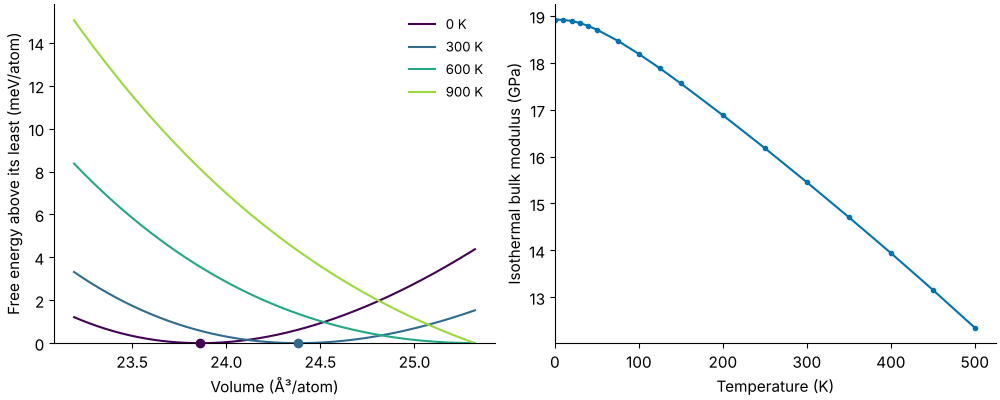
The fitted quasi-harmonic free energy of F2 against volume, each curve measured from its own lowest value, with a dot on each minimum that lies inside the range (left). The bulk modulus is the curvature at the minimum (right).

#### Error bars

The first-order calculation was repeated with a supercell of 800 atoms, a mesh of 16×6×4 and strains of ±1.0%. Its lowest mode is 0.23 THz. At 300 K the two runs give the following.

| Run | α along a (10⁻⁶/K) | along b | along c | α volume | γ = αBV/Cv | Static B (GPa) | Cp (J/(K mol of atoms)) | Entropy (J/(K mol of atoms)) |
| --- | --- | --- | --- | --- | --- | --- | --- | --- |
| Main | 26.53 | 16.60 | 37.67 | 76.72 | 0.89 | 19.28 | 24.23 | 37.69 |
| Repeated | 25.06 | 16.57 | 37.37 | 74.91 | 0.87 | 19.34 | 24.21 | 37.68 |

The fit over volume was repeated without an outer volume.

| Fit | B (GPa) | α volume (10⁻⁶/K) |
| --- | --- | --- |
| All volumes | 15.45 | 104.70 |
| Without the smallest | 15.23 | 105.88 |
| Without the largest | 14.46 | 117.43 |

| Value | Source | Arithmetic | Change |
| --- | --- | --- | --- |
| Volume expansion, first order (10⁻⁶/K) | supercell, mesh and strain | 74.91 − 76.72 | −1.81 |
| Volume expansion, first order (10⁻⁶/K) | the two theories | 104.70 − 76.72 | 27.98 |
| Volume expansion, quasi-harmonic over volume (10⁻⁶/K) | the two theories | 76.72 − 104.70 | −27.98 |
| Volume expansion, quasi-harmonic over volume (10⁻⁶/K) | the fit's range | 117.43 − 104.70 | 12.73 |
| Grüneisen parameter, αBV/Cv | supercell, mesh and strain | 0.87 − 0.89 | −0.02 |
| Grüneisen parameter, αBV/Cv | the two theories | 27.98 × 0.0116, which is BV/Cv in 10⁶ K | 0.32 |
| Cp (J/(K mol of atoms)) | supercell, mesh and strain | 24.21 − 24.23 | −0.02 |
| Cp (J/(K mol of atoms)) | the expansion's bar | 2 × 28.04/76.72 × 0.58, which is Cp − Cv | 0.42 |
| Vibrational entropy (J/(K mol of atoms)) | supercell, mesh and strain | 37.68 − 37.69 | −0.01 |
| Static bulk modulus (GPa) | supercell, mesh and strain | 19.34 − 19.28 | 0.06 |
| Bulk modulus, quasi-harmonic over volume (GPa) | the fit's range | 14.46 − 15.45 | −0.99 |

A value's bar is the root of the sum of the squares of its changes, and at least one in the last place that is printed.

### The polymorph's values

| At 300 K | Value | Error bar | The bar covers |
| --- | --- | --- | --- |
| Volume expansion, first order (10⁻⁶/K) | 76.7 | ±28.0 | supercell, mesh and strain; the two theories |
| Volume expansion, quasi-harmonic over volume (10⁻⁶/K) | 104.7 | ±30.7 | the two theories; the fit's range |
| Grüneisen parameter, αBV/Cv | 0.89 | ±0.32 | supercell, mesh and strain; the two theories |
| Cp (J/(K mol of atoms)) | 24.23 | ±0.42 | supercell, mesh and strain; the expansion's bar |
| Vibrational entropy (J/(K mol of atoms)) | 37.69 | ±0.01 | supercell, mesh and strain |
| Static bulk modulus (GPa) | 19.3 | ±0.1 | supercell, mesh and strain |
| Bulk modulus, quasi-harmonic over volume (GPa) | 15.5 | ±1.0 | the fit's range |
| Cp (J/(g K)) | 0.409 | ±0.007 | supercell, mesh and strain; the expansion's bar |
| Debye temperature of the hot limit, from the mean square frequency (K) | 315 | not calculated | nothing |

The linear expansion of F2 at 300 K, to first order and in 10⁻⁶/K, is:

| Run | Along a | Along b | Along c | Least principal value | Middle | Greatest |
| --- | --- | --- | --- | --- | --- | --- |
| Main | 26.5 | 16.6 | 37.7 | 16.6 | 22.3 | 37.8 |
| Repeated with other settings | 25.1 | 16.6 | 37.4 | 16.6 | 20.8 | 37.5 |

As a test, six supercells were drawn from the harmonic phonons' own distribution of displacements, with zero-point motion. This is the rms force that the harmonic constants miss in them, as a share of the whole, at the first of 100, 300 and 600 K where it passes 40%. The test's supercell is smaller than the phonons', and has harmonic constants of its own. A large share need not shift an element's mean frequency much.

| T (K) | All atoms of F2 | Li | Cr | As | Br |
| --- | --- | --- | --- | --- | --- |
| 300 | 35% | 53% | 28% | 28% | 35% |
| 600 | 48% | 69% | 35% | 43% | 48% |

No bar covers anharmonicity beyond the quasi-harmonic level or the functional's error. The potential has no spins, so magnetic order, its heat capacity and its coupling to the lattice are left out. In F2 48% of the rms force at 600 K isn't harmonic, so its values at that temperature and above are rough. For Li in F2 53% of the rms force isn't harmonic at 300 K, so that element's motion is rough from there. No separate long-range electric term is added to the phonons, so the splitting of longitudinal from transverse optical modes is missing at Γ and rough near it. Values above room temperature assume that the phase survives.

## Thermal conductivity of the lattice of polymorph F2

The phonons here are calculated in the learned interatomic potential that was used for the structure search.

Phonons carry heat in two ways. Each mode travels as a particle until it is scattered, which gives κ = Σ c·v·v·τ/V from its heat capacity c, group velocity v and lifetime τ. Where branches lie closer together than their widths, heat also passes between them like a wave. That second part, the coherence, comes from the terms of the Green–Kubo formula that join two different branches at one wave vector, each weighted by a Lorentzian of their difference in frequency with the sum of their widths. It is negligible in simple crystals, but its share grows with temperature, and it can dominate in large or soft cells. Both need the modes' widths, and so the cubic part of the energy.

Polymorph F2's values are those of ordering F2-1 (Cm, 20 atoms) alone. It stands for 100% of the weight at 300 K, which is its own and that of any other orderings that weren't calculated and are assigned to it. It is periodic, so disorder among the sites isn't included.

### Polymorph F2

The structure (20 atoms in the primitive cell) is at rest in the potential, and its harmonic constants come from a supercell of 1860 atoms.

#### How anharmonic it is

Six supercells were drawn at each temperature from the harmonic phonons' own distribution of displacements, with zero-point motion and without modes under 0.3 THz. The measure is the rms of the force that the harmonic constants miss, over the rms of the whole force. The test's supercell is smaller than the phonons', and has harmonic constants of its own. Perturbation theory is taken here to be rough where that passes 0.4.

| T (K) | All atoms | Li | Cr | As | Br |
| --- | --- | --- | --- | --- | --- |
| 100 | 0.206 | 0.296 | 0.161 | 0.192 | 0.222 |
| 300 | 0.349 | 0.533 | 0.279 | 0.277 | 0.353 |
| 600 | 0.483 | 0.686 | 0.351 | 0.429 | 0.482 |

#### Third-order force constants

Each atom of the primitive cell was moved by ±0.03 Å along each axis, together with each atom within 6.32 Å of it, in a supercell of 100 atoms. That took 32,112 supercells. From the force F on a third atom, Φ = −[F(+,+) − F(+,−) − F(−,+) + F(−,−)]/(4h²), where h is the step. The constants were kept for the 20,828 ordered sets of three atoms, the first in the primitive cell, that all lie within that range of one another. They should not depend on the order of the three, and averaging over the orders changed them by 1.28%. They should also sum to zero over any one atom, since moving the whole crystal costs nothing. The cut-off breaks that rule slightly, and restoring it changed them by 1.32%.

#### Widths

A mode decays into two others, or merges with one, at a rate given by the golden rule, and its width is that rate over 2π. The sum runs over a mesh of 336 wave vectors, of which 105 are distinct, with tetrahedra for the conservation of energy. Natural isotopes add a width that doesn't depend on temperature. Widths here are full widths in THz, and a lifetime is τ = 1/(2π × width). These are the optical modes at Γ. The rule fails for a mode that is wider than its frequency, and overstates the isotopes' width in a flat branch. No separate long-range electric term is added to the phonons, so the splitting of longitudinal from transverse optical modes is missing at Γ and rough near it.

| Mode | THz | Width at 100 K | 300 K | 600 K | From isotopes | Lifetime at 300 K (ps) |
| --- | --- | --- | --- | --- | --- | --- |
| 4 | 0.75 | 0.0044 | 0.0153 | 0.0310 | 0.0000 | 10.4 |
| 5 | 0.85 | 0.0051 | 0.0267 | 0.0574 | 0.0000 | 5.95 |
| 6 | 1.13 | 0.0051 | 0.0184 | 0.0375 | 0.0000 | 8.65 |
| 7 | 1.24 | 0.0247 | 0.1115 | 0.2337 | 0.0001 | 1.43 |
| 8 | 1.25 | 0.0107 | 0.0494 | 0.1036 | 0.0000 | 3.22 |
| 9 | 1.42 | 0.0076 | 0.0288 | 0.0592 | 0.0001 | 5.50 |
| 10 | 1.49 | 0.0086 | 0.0287 | 0.0581 | 0.0001 | 5.53 |
| 11 | 1.68 | 0.0139 | 0.0579 | 0.1205 | 0.0001 | 2.74 |
| 12 | 1.77 | 0.0272 | 0.1102 | 0.2280 | 0.0003 | 1.44 |
| 13 | 1.85 | 0.0050 | 0.0181 | 0.0369 | 0.0001 | 8.78 |
| 14 | 1.94 | 0.0287 | 0.1013 | 0.2066 | 0.0004 | 1.57 |
| 15 | 2.00 | 0.0211 | 0.1091 | 0.2323 | 0.0002 | 1.46 |
| 16 | 2.15 | 0.0169 | 0.0642 | 0.1323 | 0.0006 | 2.46 |
| 17 | 2.18 | 0.0198 | 0.1174 | 0.2550 | 0.0002 | 1.35 |
| 18 | 2.36 | 0.0280 | 0.1282 | 0.2696 | 0.0015 | 1.23 |
| 19 | 2.37 | 0.0538 | 0.3641 | 0.7985 | 0.0009 | 0.436 |
| 20 | 2.40 | 0.0209 | 0.0782 | 0.1602 | 0.0005 | 2.02 |
| 21 | 2.77 | 0.0249 | 0.1042 | 0.2168 | 0.0004 | 1.52 |
| 22 | 2.82 | 0.0217 | 0.0856 | 0.1771 | 0.0005 | 1.85 |
| 23 | 3.10 | 0.0485 | 0.1732 | 0.3530 | 0.0011 | 0.914 |
| 24 | 3.18 | 0.0344 | 0.1203 | 0.2449 | 0.0014 | 1.31 |
| 25 | 3.25 | 0.0317 | 0.1165 | 0.2383 | 0.0012 | 1.35 |
| 26 | 3.27 | 0.0366 | 0.1157 | 0.2332 | 0.0015 | 1.36 |
| 27 | 3.34 | 0.0265 | 0.0979 | 0.2010 | 0.0011 | 1.61 |
| 28 | 3.40 | 0.0210 | 0.0762 | 0.1558 | 0.0006 | 2.07 |
| 29 | 3.53 | 0.0239 | 0.0999 | 0.2077 | 0.0016 | 1.57 |
| 30 | 3.68 | 0.0133 | 0.0480 | 0.0983 | 0.0016 | 3.20 |
| 31 | 3.72 | 0.0158 | 0.0578 | 0.1185 | 0.0037 | 2.59 |
| 32 | 3.88 | 0.0456 | 0.1504 | 0.3048 | 0.0002 | 1.06 |
| 33 | 4.03 | 0.0521 | 0.2083 | 0.4306 | 0.0023 | 0.756 |
| 34 | 4.33 | 0.0331 | 0.1148 | 0.2338 | 0.0000 | 1.39 |
| 35 | 4.72 | 0.0522 | 0.1574 | 0.3154 | 0.0001 | 1.01 |
| 36 | 4.80 | 0.0629 | 0.2024 | 0.4093 | 0.0209 | 0.713 |
| 37 | 4.90 | 0.0249 | 0.0718 | 0.1432 | 0.0002 | 2.21 |
| 38 | 5.06 | 0.1037 | 0.3284 | 0.6618 | 0.0553 | 0.415 |
| 39 | 5.42 | 0.4792 | 1.7899 | 3.6662 | 0.0061 | 0.0886 |
| 40 | 5.46 | 0.2875 | 0.8955 | 1.8015 | 0.0253 | 0.173 |
| 41 | 5.48 | 0.1718 | 0.5707 | 1.1558 | 0.1017 | 0.237 |
| 42 | 5.55 | 0.0878 | 0.2545 | 0.5080 | 0.0066 | 0.610 |
| 43 | 5.99 | 0.0662 | 0.1875 | 0.3732 | 0.0003 | 0.847 |
| 44 | 6.08 | 0.0457 | 0.1362 | 0.2729 | 0.0051 | 1.13 |
| 45 | 6.26 | 0.2800 | 0.9599 | 1.9542 | 0.0708 | 0.154 |
| 46 | 6.27 | 0.0670 | 0.1895 | 0.3773 | 0.0055 | 0.816 |
| 47 | 6.38 | 0.1018 | 0.2864 | 0.5699 | 0.0012 | 0.553 |
| 48 | 6.51 | 0.4104 | 1.4074 | 2.8655 | 0.0251 | 0.111 |
| 49 | 7.40 | 0.0302 | 0.0910 | 0.1826 | 0.0226 | 1.40 |
| 50 | 7.43 | 0.0232 | 0.0709 | 0.1425 | 0.0046 | 2.11 |
| 51 | 7.46 | 0.3557 | 0.9439 | 1.8635 | 0.0842 | 0.155 |
| 52 | 7.49 | 0.4739 | 1.6684 | 3.4067 | 0.0422 | 0.0930 |
| 53 | 7.50 | 0.4850 | 1.7010 | 3.4712 | 0.1815 | 0.0845 |
| 54 | 8.34 | 0.4493 | 1.1569 | 2.2756 | 0.0157 | 0.136 |
| 55 | 8.49 | 0.0845 | 0.2039 | 0.3978 | 0.0063 | 0.757 |
| 56 | 8.52 | 0.0996 | 0.2422 | 0.4730 | 0.0044 | 0.645 |
| 57 | 8.75 | 0.3369 | 0.8354 | 1.6344 | 0.0024 | 0.190 |
| 58 | 8.88 | 0.7472 | 1.8409 | 3.5987 | 0.0544 | 0.0840 |
| 59 | 9.81 | 2.0608 | 4.9423 | 9.6205 | 0.0741 | 0.0317 |
| 60 | 10.37 | 1.3068 | 2.9944 | 5.7923 | 0.0131 | 0.0529 |

Over the whole mesh at 300 K, with the branches numbered by frequency and the means weighted by heat capacity:

| Branch | Mean THz | Heat capacity (kJ/(m³ K)) | Mean speed (km/s) | Mean width (THz) | Particle conductivity (mW/(m K)) |
| --- | --- | --- | --- | --- | --- |
| 1 | 1.23 | 29.0 | 1.222 | 0.0324 | 155.8 |
| 2 | 1.33 | 29.0 | 1.240 | 0.0271 | 161.3 |
| 3 | 1.44 | 28.9 | 1.113 | 0.0509 | 85.4 |
| 4 | 1.53 | 29.0 | 1.094 | 0.0514 | 140.4 |
| 5 | 1.62 | 29.0 | 1.036 | 0.0522 | 67.1 |
| 6 | 1.73 | 29.0 | 0.950 | 0.0497 | 58.5 |
| 7 | 1.80 | 29.0 | 0.882 | 0.0594 | 40.4 |
| 8 | 1.89 | 28.9 | 0.962 | 0.0675 | 59.6 |
| 9 | 1.98 | 28.9 | 0.707 | 0.0743 | 24.6 |
| 10 | 2.07 | 28.9 | 0.795 | 0.0591 | 45.8 |
| 11 | 2.14 | 28.9 | 0.726 | 0.0722 | 23.6 |
| 12 | 2.23 | 28.9 | 0.833 | 0.0647 | 34.2 |
| 13 | 2.35 | 28.8 | 0.736 | 0.0624 | 24.6 |
| 14 | 2.44 | 28.8 | 0.705 | 0.0648 | 21.5 |
| 15 | 2.52 | 28.8 | 0.835 | 0.0645 | 32.5 |
| 16 | 2.61 | 28.7 | 0.839 | 0.0631 | 24.7 |
| 17 | 2.71 | 28.7 | 0.725 | 0.0756 | 17.5 |
| 18 | 2.79 | 28.7 | 0.651 | 0.0865 | 14.8 |
| 19 | 2.86 | 28.7 | 0.722 | 0.1042 | 19.6 |
| 20 | 2.94 | 28.6 | 0.651 | 0.1138 | 8.1 |
| 21 | 3.05 | 28.6 | 0.624 | 0.0976 | 7.8 |
| 22 | 3.12 | 28.6 | 0.532 | 0.0937 | 7.1 |
| 23 | 3.20 | 28.5 | 0.488 | 0.1007 | 5.9 |
| 24 | 3.27 | 28.5 | 0.397 | 0.0874 | 3.9 |
| 25 | 3.35 | 28.5 | 0.384 | 0.0973 | 3.7 |
| 26 | 3.43 | 28.4 | 0.360 | 0.1104 | 2.8 |
| 27 | 3.50 | 28.4 | 0.361 | 0.1097 | 3.4 |
| 28 | 3.57 | 28.4 | 0.413 | 0.1272 | 3.3 |
| 29 | 3.66 | 28.4 | 0.521 | 0.1544 | 4.4 |
| 30 | 3.77 | 28.3 | 0.455 | 0.1170 | 4.6 |
| 31 | 3.96 | 28.2 | 0.368 | 0.1392 | 4.8 |
| 32 | 4.01 | 28.2 | 0.350 | 0.1422 | 3.8 |
| 33 | 4.13 | 28.1 | 0.319 | 0.1884 | 1.1 |
| 34 | 4.23 | 28.1 | 0.371 | 0.1409 | 2.3 |
| 35 | 4.69 | 27.8 | 0.145 | 0.2160 | 0.2 |
| 36 | 4.77 | 27.8 | 0.208 | 0.2078 | 0.4 |
| 37 | 4.81 | 27.8 | 0.281 | 0.1652 | 1.1 |
| 38 | 4.97 | 27.7 | 0.168 | 0.4514 | 0.1 |
| 39 | 5.07 | 27.6 | 0.371 | 0.4176 | 0.8 |
| 40 | 5.23 | 27.5 | 0.507 | 0.6947 | 1.0 |
| 41 | 5.38 | 27.4 | 0.600 | 0.4865 | 2.1 |
| 42 | 5.57 | 27.3 | 0.556 | 0.2895 | 1.9 |
| 43 | 5.80 | 27.2 | 0.575 | 0.4587 | 1.3 |
| 44 | 6.07 | 27.0 | 0.567 | 0.7115 | 0.9 |
| 45 | 6.36 | 26.8 | 0.377 | 0.8131 | 0.7 |
| 46 | 6.54 | 26.6 | 0.476 | 0.9019 | 0.9 |
| 47 | 6.67 | 26.6 | 0.543 | 0.5415 | 1.4 |
| 48 | 6.93 | 26.4 | 0.933 | 1.2348 | 1.6 |
| 49 | 7.22 | 26.1 | 0.612 | 1.0603 | 0.6 |
| 50 | 7.45 | 25.9 | 0.351 | 0.7141 | 1.2 |
| 51 | 7.59 | 25.8 | 0.559 | 0.6339 | 3.0 |
| 52 | 7.69 | 25.8 | 0.707 | 1.0532 | 3.6 |
| 53 | 7.88 | 25.6 | 0.788 | 1.1256 | 2.3 |
| 54 | 8.06 | 25.4 | 0.794 | 0.7805 | 2.0 |
| 55 | 8.19 | 25.3 | 0.491 | 0.4872 | 1.5 |
| 56 | 8.30 | 25.2 | 0.452 | 0.6457 | 0.6 |
| 57 | 8.51 | 25.0 | 0.983 | 0.9202 | 1.6 |
| 58 | 8.66 | 24.9 | 0.762 | 1.1751 | 0.9 |
| 59 | 9.43 | 24.2 | 1.397 | 2.5842 | 1.5 |
| 60 | 9.90 | 23.8 | 1.756 | 2.6059 | 1.9 |

The heat capacity comes to 1.66 MJ/(m³ K), and the last column to 1.15 W/(m K). The mean mode moves at 0.65 km/s and has a width of 0.38 THz, against a mean spacing between branches of 10.45/60 = 0.17 THz. Weighted by the particle conductivity, the median speed is 1.58 km/s, the median lifetime 5.6 ps and the median mean free path 9.7 nm.

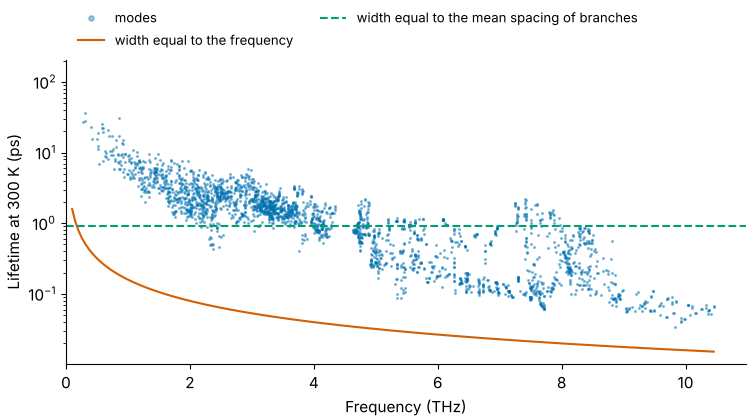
The lifetimes at 300 K of 2,500 modes of F2, picked at random from the mesh's distinct wave vectors. Modes below the dashed line overlap their neighbours, as do some above it where branches crowd. Below the solid line a mode would hardly oscillate, and none of those drawn lies there.

#### The conductivity

Conductivities are in W/(m K). x, y and z are the Cartesian axes in which the conventional cell's unit vectors are a = (−1.000, 0.000, 0.000), b = (0.000, 1.000, 0.000), c = (0.590, 0.000, −0.808).

| T (K) | xx | yy | zz | yz | xz | xy | Mean as particles | Mean between branches | Mean in total | Width ÷ frequency, capped at 100%, mean by heat capacity |
| --- | --- | --- | --- | --- | --- | --- | --- | --- | --- | --- |
| 50 | 5.462 | 29.421 | 3.038 | 0.000 | −0.242 | 0.000 | 12.605 | 0.035 | 12.640 | 0.3% |
| 100 | 1.884 | 10.381 | 1.041 | 0.000 | −0.091 | 0.000 | 4.328 | 0.108 | 4.435 | 1.5% |
| 150 | 1.186 | 6.212 | 0.662 | 0.000 | −0.068 | 0.000 | 2.534 | 0.153 | 2.687 | 2.7% |
| 200 | 0.908 | 4.518 | 0.515 | 0.000 | −0.059 | 0.000 | 1.802 | 0.178 | 1.980 | 3.9% |
| 300 | 0.665 | 3.018 | 0.389 | 0.000 | −0.050 | 0.000 | 1.154 | 0.204 | 1.358 | 6.1% |
| 400 | 0.554 | 2.319 | 0.332 | 0.000 | −0.046 | 0.000 | 0.853 | 0.215 | 1.068 | 8.4% |
| 500 | 0.490 | 1.910 | 0.300 | 0.000 | −0.042 | 0.000 | 0.678 | 0.222 | 0.900 | 10.6% |
| 600 | 0.449 | 1.640 | 0.279 | 0.000 | −0.040 | 0.000 | 0.563 | 0.226 | 0.789 | 12.7% |
| 750 | 0.408 | 1.370 | 0.259 | 0.000 | −0.038 | 0.000 | 0.449 | 0.230 | 0.679 | 16.0% |
| 900 | 0.382 | 1.189 | 0.247 | 0.000 | −0.036 | 0.000 | 0.374 | 0.232 | 0.606 | 19.2% |

At 300 K the principal values are 0.380, 0.674 and 3.02, and the terms between branches give 15% of the mean. From 300 to 600 K the mean goes as T to the power −0.78, where particles with a classical heat capacity would give −1. The value at 50 K hangs on few modes, and is the least sure.

With the heat capacity C, the mean conductivity gives the diffusivity κ/C, which sets how fast a change of temperature spreads, and the effusivity √(κC), which sets how much heat a surface takes up.

| T (K) | κ (W/(m K)) | C (MJ/(m³ K)) | Diffusivity (mm²/s) | Effusivity (W √s/(m² K)) |
| --- | --- | --- | --- | --- |
| 100 | 4.44 | 1.19 | 3.72 | 2300 |
| 300 | 1.36 | 1.66 | 0.818 | 1500 |
| 600 | 0.789 | 1.73 | 0.457 | 1170 |

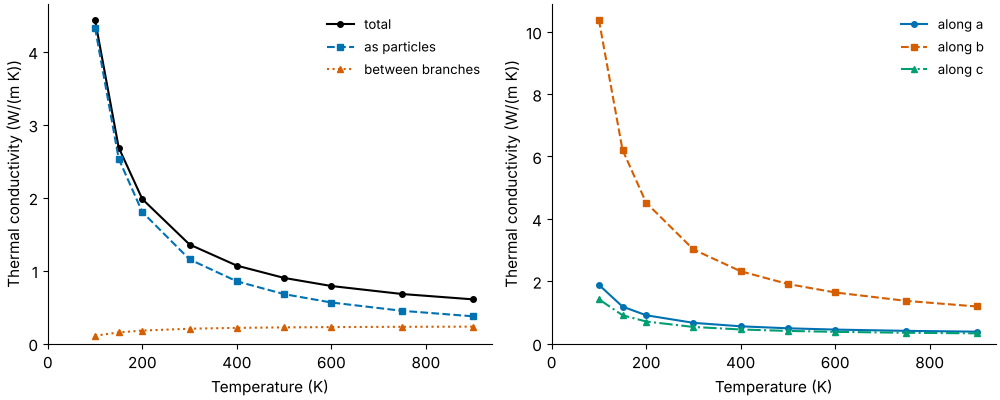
The lattice's thermal conductivity of F2, from the first run (on a mesh, with Lorentzian lines), as the mean over directions with its two parts (left), and in total along the conventional cell's axes (right).

#### Which phonons carry it

| Frequency (THz) | Particle conductivity at 300 K (mW/(m K)) |
| --- | --- |
| 0.00 to 0.52 | 84.7 |
| 0.52 to 1.05 | 282.6 |
| 1.05 to 1.57 | 258.9 |
| 1.57 to 2.09 | 239.9 |
| 2.09 to 2.61 | 132.9 |
| 2.61 to 3.14 | 71.6 |
| 3.14 to 3.66 | 30.9 |
| 3.66 to 4.18 | 15.8 |
| 4.18 to 4.71 | 1.8 |
| 4.71 to 5.23 | 3.3 |
| 5.23 to 5.75 | 4.5 |
| 5.75 to 6.27 | 2.3 |
| 6.27 to 6.80 | 2.5 |
| 6.80 to 7.32 | 2.5 |
| 7.32 to 7.84 | 6.4 |
| 7.84 to 8.37 | 7.4 |
| 8.37 to 8.89 | 2.5 |
| 8.89 to 9.41 | 0.9 |
| 9.41 to 9.93 | 2.1 |
| 9.93 to 10.46 | 0.6 |

| Mean free path up to (nm) | Share of the particle conductivity |
| --- | --- |
| 0.12 | 0.3% |
| 0.24 | 1.1% |
| 0.48 | 2.4% |
| 0.96 | 4.7% |
| 1.9 | 10.8% |
| 3.9 | 23.1% |
| 7.7 | 41.9% |
| 15 | 70.6% |
| 31 | 82.3% |
| 62 | 93.7% |
| 124 | 97.3% |

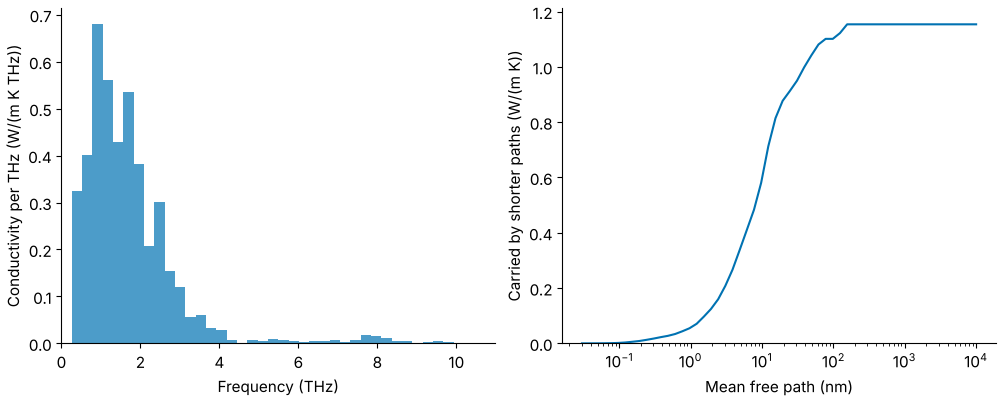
Which phonons of F2 carry the particle part of the conductivity at 300 K, by frequency (left) and accumulated over mean free path (right). Half of it comes from under 1.4 THz, and half from paths shorter than 9.7 nm.

Walls a distance L apart add a rate of about v/L to each mode. This is the mean conductivity with them, taking the terms between branches as unchanged, beside that of an isotopically pure crystal.

| T (K) | Large crystal | L = 10 nm | L = 30 nm | L = 100 nm | L = 1,000 nm | No isotopes |
| --- | --- | --- | --- | --- | --- | --- |
| 100 | 4.44 | 1.19 | 2.03 | 3.02 | 4.15 | 4.50 |
| 300 | 1.36 | 0.803 | 1.03 | 1.21 | 1.34 | 1.36 |
| 600 | 0.789 | 0.596 | 0.688 | 0.748 | 0.784 | 0.791 |

#### Convergence

At 300 K, as means over directions in W/(m K):

| Run | Wave vectors | Range of the constants (Å) | As particles | Between branches | Total |
| --- | --- | --- | --- | --- | --- |
| Main | 336 | 6.32 | 1.154 | 0.204 | 1.358 |
| Coarser mesh | 132 | 6.32 | 1.099 | 0.205 | 1.304 |
| Coarser mesh and shorter range | 132 | 5.15 | 1.072 | 0.204 | 1.276 |

The runs' differences give an error bar on the mean at 300 K. Where the finer mesh gives more, what a mesh misses is taken to go as its spacing.

| Source | Arithmetic | Change (W/(m K)) |
| --- | --- | --- |
| Mesh, carried on to an endless one | (1.358 − 1.304)/(∛(336/132) − 1) | 0.148 |
| Range of the constants | 1.276 − 1.304 | −0.028 |

The root of the sum of their squares is 0.151 W/(m K).

A finite mesh misses the longest sound waves, and relaxation times treat collisions that keep the crystal momentum as if they resisted the flow. Both tend to make the value too low, and leaving out four-phonon scattering and defects makes it too high.

### The polymorph's values

At 300 K the mean is 1.36 ± 0.15 W/(m K). That bar is the mean's alone, and covers the mesh and the range of the third-order constants, but those constants weren't tested against DFT for F2. It doesn't cover the harmonic supercell's size, four-phonon scattering, the shift of frequencies with temperature or defects, which may matter more.

At 300 K F2 conducts 0.665, 3.02 and 0.533 W/(m K) along its conventional axes a, b and c. Half of its particle part comes from mean free paths under 9.7 nm, and grains of 30 nm would bring the mean down to 1.03 W/(m K).

The potential has no spins, so magnetic order, its heat capacity and its coupling to the lattice are left out. In F2 48% of the rms force at 600 K isn't harmonic, so its values at that temperature and above are rough. For Li in F2 53% of the rms force isn't harmonic at 300 K, so that element's motion is rough from there. No separate long-range electric term is added to the phonons, so the splitting of longitudinal from transverse optical modes is missing at Γ and rough near it. The values are for a perfect crystal, and assume that the phase survives at each temperature.

The mesh misses the longest sound waves, which its part of the bar doesn't cover. In other structures that left the conductivity too low as a rule, most of all when cold.

## Inelastic neutron scattering of polymorph F2

The phonons here are calculated in the learned interatomic potential that was used for the structure search.

A neutron that creates a phonon loses that phonon's energy, so the scattering at each momentum transfer Q maps the spectrum. For one mode of angular frequency ω and eigenvector e, the strength is |Σ b·exp(−Q·U·Q/2)·(Q·e)/√m|²·(n + 1)·ħ/(2ω). Σ runs over the primitive cell's N atoms, b is the natural element's coherent scattering length in pymatgen's table, U the atom's mean square displacement, m its mass and n the mode's occupation. The dynamical matrix is taken at Q with the atoms' positions in its phases, so e already holds the phase factor through which the atoms interfere. S(Q, E) is the sum of the strengths in an energy bin, averaged over the directions of Q, and divided by N and by the bin's width. Modes under 0.1 THz are left out.

Polymorph F2's values are those of ordering F2-1 (Cm, 20 atoms) alone. It stands for 100% of the weight at 300 K, which is its own and that of any other orderings that weren't calculated and are assigned to it. It is periodic, so disorder among the sites isn't included.

### Polymorph F2

The phonons are the learned potential's, from a supercell of 1860 atoms. In each of 40 shells of Q, 0.25 1/Å thick, 100 vectors were drawn at random. The table gives S(Q, E) in thousandths of fm² per meV and atom, averaged over ranges of Q in 1/Å. Empty rows are skipped. Below the optical modes the scattering comes from few of the vectors, and is the least sure. Warming fills the low modes, but its thermal factor also weakens every one-phonon line, so the warm spectrum can lie under the cold one at high energies.

| Energy (meV) | 20 K, Q 0 to 2 | 20 K, Q 2 to 4 | 20 K, Q 4 to 6 | 20 K, Q 6 to 8 | 20 K, Q 8 to 10 | 300 K, Q 2 to 10 |
| --- | --- | --- | --- | --- | --- | --- |
| 0.0 to 1.1 | 0.1 | 7.4 | 22.1 | 44.1 | 1.3 | 125.2 |
| 1.1 to 2.2 | 1.1 | 15.6 | 52.3 | 52.8 | 162.3 | 316.3 |
| 2.2 to 3.4 | 3.2 | 30.7 | 54.0 | 138.1 | 155.5 | 343.0 |
| 3.4 to 4.5 | 4.0 | 41.3 | 78.5 | 165.8 | 241.7 | 389.6 |
| 4.5 to 5.6 | 4.2 | 44.5 | 87.2 | 186.8 | 271.4 | 360.7 |
| 5.6 to 6.7 | 4.3 | 50.1 | 108.0 | 210.5 | 296.1 | 352.3 |
| 6.7 to 7.9 | 6.3 | 48.3 | 105.4 | 200.8 | 343.2 | 308.2 |
| 7.9 to 9.0 | 8.0 | 62.8 | 152.9 | 276.7 | 417.3 | 365.7 |
| 9.0 to 10.1 | 7.6 | 64.4 | 153.7 | 279.3 | 450.9 | 345.0 |
| 10.1 to 11.2 | 5.0 | 36.8 | 106.2 | 169.8 | 265.2 | 200.3 |
| 11.2 to 12.4 | 4.4 | 35.7 | 99.8 | 167.6 | 281.1 | 184.9 |
| 12.4 to 13.5 | 6.1 | 40.3 | 115.7 | 195.7 | 283.1 | 188.4 |
| 13.5 to 14.6 | 5.7 | 37.7 | 104.2 | 175.1 | 281.5 | 167.6 |
| 14.6 to 15.7 | 4.6 | 27.7 | 76.6 | 141.1 | 214.6 | 123.8 |
| 15.7 to 16.9 | 3.0 | 19.1 | 51.5 | 98.4 | 134.2 | 78.5 |
| 16.9 to 18.0 | 2.6 | 19.6 | 51.3 | 92.5 | 138.7 | 74.9 |
| 19.1 to 20.2 | 3.7 | 22.4 | 56.5 | 101.5 | 147.8 | 73.3 |
| 20.2 to 21.4 | 2.5 | 17.3 | 42.8 | 71.7 | 87.1 | 41.8 |
| 21.4 to 22.5 | 1.2 | 6.4 | 18.9 | 31.0 | 41.3 | 18.9 |
| 22.5 to 23.6 | 1.5 | 8.7 | 21.8 | 43.0 | 56.5 | 25.1 |
| 23.6 to 24.7 | 0.8 | 5.6 | 12.3 | 22.9 | 28.8 | 12.6 |
| 24.7 to 25.9 | 0.7 | 4.1 | 9.9 | 16.4 | 23.8 | 10.1 |
| 25.9 to 27.0 | 1.2 | 7.0 | 19.4 | 27.5 | 40.8 | 17.3 |
| 27.0 to 28.1 | 0.5 | 4.2 | 10.4 | 15.1 | 21.7 | 8.7 |
| 28.1 to 29.2 | 0.8 | 5.3 | 11.4 | 18.5 | 23.1 | 9.9 |
| 29.2 to 30.3 | 0.8 | 4.2 | 10.8 | 17.9 | 21.0 | 9.0 |
| 30.3 to 31.5 | 1.2 | 6.5 | 17.6 | 28.2 | 34.6 | 14.6 |
| 31.5 to 32.6 | 1.0 | 5.3 | 14.5 | 24.2 | 33.4 | 12.3 |
| 32.6 to 33.7 | 1.4 | 5.4 | 15.0 | 26.8 | 39.2 | 14.5 |
| 33.7 to 34.8 | 1.2 | 5.1 | 12.7 | 24.6 | 35.1 | 12.5 |
| 34.8 to 36.0 | 0.6 | 2.9 | 7.1 | 13.6 | 18.0 | 6.6 |
| 36.0 to 37.1 | 0.3 | 2.3 | 4.9 | 8.5 | 11.1 | 3.9 |
| 37.1 to 38.2 | 0.2 | 1.3 | 2.0 | 4.0 | 5.8 | 1.7 |
| 38.2 to 39.3 | 0.2 | 1.6 | 3.4 | 5.4 | 6.8 | 2.4 |
| 39.3 to 40.5 | 0.2 | 1.4 | 3.0 | 5.1 | 4.1 | 2.0 |
| 40.5 to 41.6 | 0.2 | 1.3 | 2.7 | 5.8 | 4.5 | 2.0 |
| 41.6 to 42.7 | 0.1 | 1.0 | 2.5 | 3.3 | 3.3 | 1.4 |
| 42.7 to 43.8 | 0.0 | 0.3 | 0.9 | 1.6 | 0.7 | 0.5 |

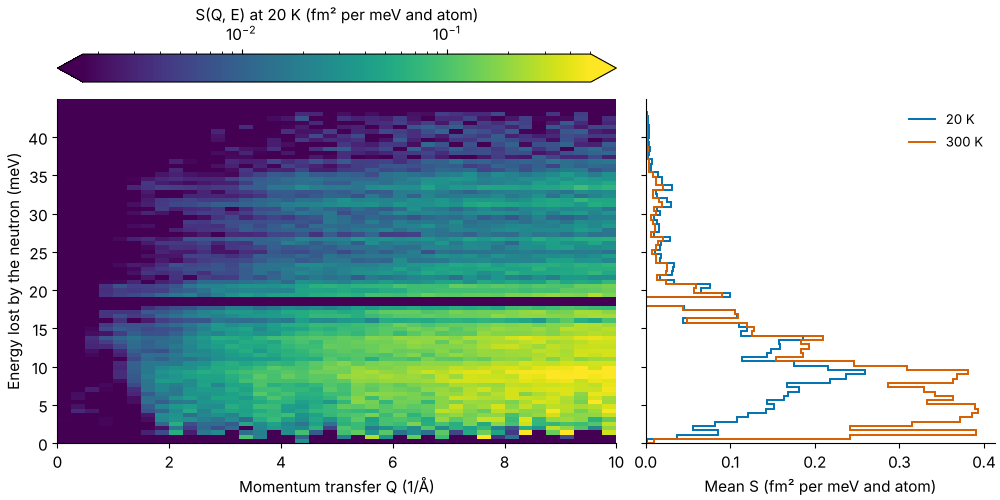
The coherent one-phonon scattering by a powder of F2 at 20 K (left, on a logarithmic scale), and its mean over Q from 2 to 10 1/Å at two temperatures (right). The speckle comes from sampling 100 vectors in each shell of Q.

These are the peaks of the mean spectrum at 20 K. A peak is a bin, 0.56 meV wide, that stands over three combined standard errors above the dip between it and any higher one. The search starts after the first bin that lies wholly above 0.1 THz, and at most the ten highest are listed.

| Energy (meV) | THz | S (fm² per meV and atom) | Standard error of S over ten batches of directions |
| --- | --- | --- | --- |
| 9.3 | 2.24 | 0.2588 | ±0.0062 |
| 13.8 | 3.33 | 0.1861 | ±0.0050 |
| 16.6 | 4.01 | 0.1074 | ±0.0030 |
| 19.4 | 4.69 | 0.0993 | ±0.0023 |
| 20.5 | 4.96 | 0.0763 | ±0.0018 |
| 23.3 | 5.64 | 0.0331 | ±0.0012 |
| 26.7 | 6.46 | 0.0287 | ±0.0008 |
| 30.1 | 7.27 | 0.0174 | ±0.0006 |
| 31.2 | 7.54 | 0.0296 | ±0.0013 |
| 33.4 | 8.09 | 0.0306 | ±0.0013 |

### Limits

As a test, six supercells were drawn from the harmonic phonons' own distribution of displacements, with zero-point motion. This is the rms force that the harmonic constants miss in them, as a share of the whole, at the first of 100, 300 and 600 K where it passes 40%. The test's supercell is smaller than the phonons', and has harmonic constants of its own. A large share need not shift an element's mean frequency much.

| T (K) | All atoms of F2 | Li | Cr | As | Br |
| --- | --- | --- | --- | --- | --- |
| 300 | 35% | 53% | 28% | 28% | 35% |
| 600 | 48% | 69% | 35% | 43% | 48% |

The bars cover the sampling alone. Incoherent scattering, absorption, scattering by several phonons and the modes' widths are left out, as is which Q and E an instrument can reach. In F2 48% of the rms force at 600 K isn't harmonic, so its values at that temperature and above are rough. For Li in F2 53% of the rms force isn't harmonic at 300 K, so that element's motion is rough from there. No separate long-range electric term is added to the phonons, so the splitting of longitudinal from transverse optical modes is missing at Γ and rough near it. The potential has no spins, and magnetic scattering is left out.

## Powder patterns and thermal motion of polymorph F2

DFT here is VASP in r²SCAN+rVV10.

The phonons here are calculated in the learned interatomic potential that was used for the structure search.

A powder pattern is how a laboratory would recognise the phase. The lines' places follow from the cell by Bragg's law, λ = 2d sin θ, and their strengths from the structure factor F = Σ f·exp(−2π² g·U·g)·exp(2πi g·r), summed over the atoms. Here g is the reciprocal vector of length 1/d, r an atom's place, U its tensor of mean square displacements, and f its scattering strength. For X-rays f starts at the atomic number and falls with sin θ/λ, and for neutrons it's a fixed length, which doesn't grow with the atomic number. Both come from standard tables for neutral, natural atoms. The wavelength is set to λ = 1.5406 Å (copper Kα₁) throughout.

Polymorph F2's values are those of ordering F2-1 (Cm, 20 atoms) alone. It stands for 100% of the weight at 300 K, which is its own and that of any other orderings that weren't calculated and are assigned to it. It is periodic, so disorder among the sites isn't included.

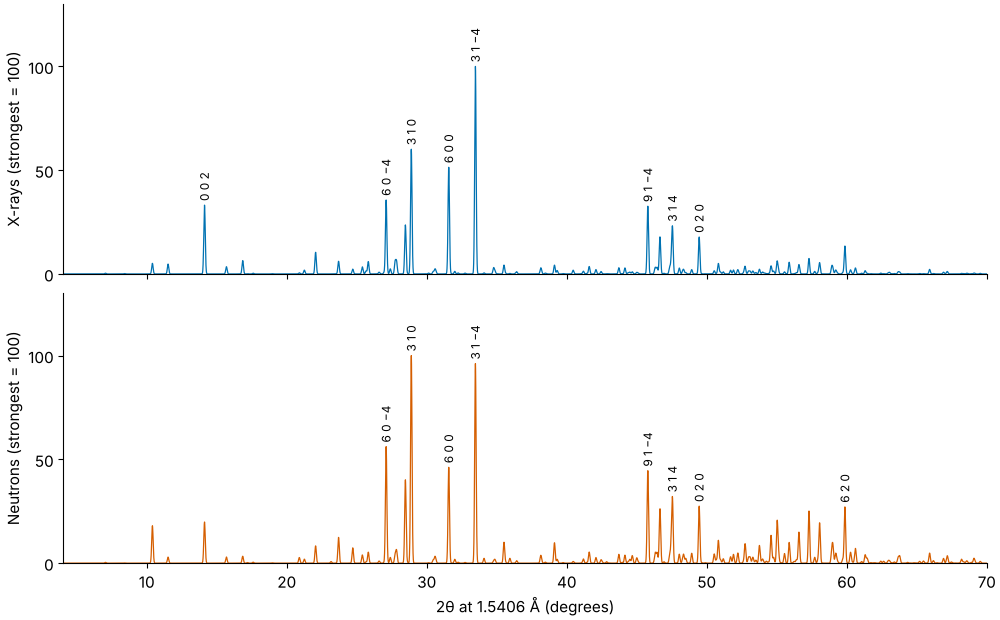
The calculated powder pattern of F2, for X-rays (top) and neutrons (bottom). Lines are given a full width of 0.12°, and some strong peaks are labelled, in the conventional cell of F2, by the reflection that adds the most at their top.

### Polymorph F2

DFT's static cell, in Cm, has a = 20.961, b = 3.661 and c = 15.384 Å, with α = 90.0°, β = 126.3° and γ = 90.0°. The thermal strain comes from the learned potential's phonons in twelve strained cells. To first order it is the elastic compliance times Σ E·γ/V, where E is a mode's energy with its zero-point part, γ its Grüneisen tensor and V the volume. At 300 K that gives 0.83%, 0.59% and 1.32% along a, b and c. The cell then has a = 21.136, b = 3.683 and c = 15.586 Å, with α = 90.0°, β = 126.5° and γ = 90.0°, which is 2.5% larger in volume. The fractional coordinates are left as DFT's.

#### Thermal motion

An atom of mass m has U = Σ E·e·e*/(m·ω²), averaged over the mesh's wave vectors and summed over the branches, where E is a mode's energy with its zero-point part and e the atom's part of its eigenvector. These come from the learned potential's harmonic phonons, on a mesh of 20×6×6. A finite mesh misses a little of the longest waves' motion. At 300 K the distinct sites have the following, in Å², with B = 8π²U for the mean.

| Element and Wyckoff letter | x | y | z | Least U | Middle | Greatest | Mean U | B |
| --- | --- | --- | --- | --- | --- | --- | --- | --- |
| Li a | 0.5932 | 0.0000 | 0.6837 | 0.0271 | 0.0292 | 0.0385 | 0.0316 | 2.50 |
| Li a | 0.5999 | 0.0000 | 0.4372 | 0.0225 | 0.0257 | 0.0557 | 0.0346 | 2.73 |
| Li a | 0.0936 | 0.5000 | 0.1838 | 0.0259 | 0.0271 | 0.0535 | 0.0355 | 2.80 |
| Li a | 0.5872 | 0.0000 | 0.9304 | 0.0224 | 0.0257 | 0.0557 | 0.0346 | 2.73 |
| Cr a | 0.4371 | 0.5000 | 0.1870 | 0.0102 | 0.0165 | 0.0251 | 0.0172 | 1.36 |
| Cr a | 0.2494 | 0.0000 | 0.1796 | 0.0102 | 0.0165 | 0.0251 | 0.0172 | 1.36 |
| Cr a | 0.7598 | 0.5000 | 0.7106 | 0.0114 | 0.0118 | 0.0242 | 0.0158 | 1.25 |
| Cr a | 0.4256 | 0.5000 | 0.6556 | 0.0114 | 0.0118 | 0.0242 | 0.0158 | 1.25 |
| As a | 0.7914 | 0.0000 | 0.6140 | 0.0126 | 0.0129 | 0.0201 | 0.0152 | 1.20 |
| As a | 0.3941 | 0.0000 | 0.7522 | 0.0126 | 0.0129 | 0.0201 | 0.0152 | 1.20 |
| Br a | 0.7519 | 0.0000 | 0.8213 | 0.0132 | 0.0159 | 0.0226 | 0.0172 | 1.36 |
| Br a | 0.6042 | 0.5000 | 0.5630 | 0.0129 | 0.0167 | 0.0185 | 0.0160 | 1.26 |
| Br a | 0.4340 | 0.0000 | 0.5453 | 0.0132 | 0.0159 | 0.0226 | 0.0172 | 1.36 |
| Br a | 0.6066 | 0.5000 | 0.3206 | 0.0133 | 0.0164 | 0.0237 | 0.0178 | 1.40 |
| Br a | 0.4284 | 0.0000 | 0.0672 | 0.0124 | 0.0159 | 0.0266 | 0.0183 | 1.44 |
| Br a | 0.4355 | 0.0000 | 0.3023 | 0.0127 | 0.0154 | 0.0211 | 0.0164 | 1.30 |
| Br a | 0.5814 | 0.5000 | 0.8035 | 0.0129 | 0.0167 | 0.0185 | 0.0160 | 1.26 |
| Br a | 0.2509 | 0.5000 | 0.0643 | 0.0127 | 0.0154 | 0.0211 | 0.0164 | 1.30 |
| Br a | 0.0800 | 0.0000 | 0.0465 | 0.0133 | 0.0164 | 0.0237 | 0.0178 | 1.40 |
| Br a | 0.2581 | 0.5000 | 0.2994 | 0.0124 | 0.0159 | 0.0266 | 0.0183 | 1.44 |

| T (K) | Mean U of Li | Mean U of Cr | Mean U of As | Mean U of Br |
| --- | --- | --- | --- | --- |
| 0 | 0.0119 | 0.0026 | 0.0022 | 0.0025 |
| 100 | 0.0157 | 0.0061 | 0.0055 | 0.0061 |
| 200 | 0.0242 | 0.0112 | 0.0103 | 0.0116 |
| 300 | 0.0341 | 0.0165 | 0.0152 | 0.0172 |
| 400 | 0.0443 | 0.0219 | 0.0202 | 0.0228 |
| 600 | 0.0653 | 0.0327 | 0.0302 | 0.0340 |
| 900 | 0.0972 | 0.0489 | 0.0452 | 0.0510 |

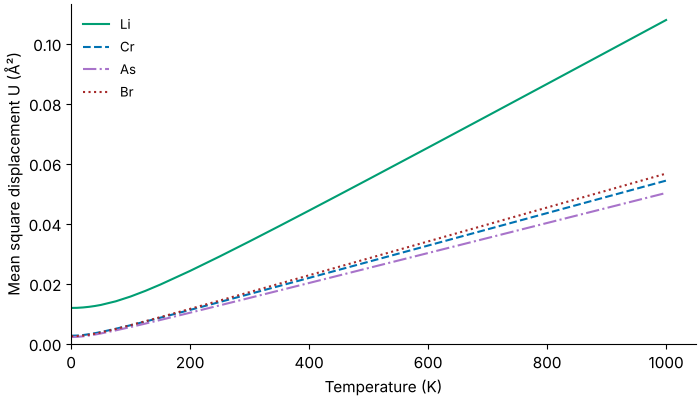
The harmonic mean square displacement along one direction in F2, averaged over directions and over each element's atoms. What remains at 0 K is zero-point motion.

#### The strongest X-ray line, worked through

For 3 1 −4, d = 2.6748 Å, so 2θ = 33.47° and sin θ/λ = 0.1869 per Å. Each element's sum is over its atoms in the calculated cell of 20, and holds their phases and thermal factors.

| Element | f (electrons) | Sum, real part | Imaginary part |
| --- | --- | --- | --- |
| Li | 1.78 | 3.565 | 1.044 |
| Cr | 18.72 | 3.264 | 0.975 |
| As | 26.74 | 1.279 | 0.378 |
| Br | 28.34 | 8.871 | 2.634 |

Adding f times each sum gives |F| = 368.2 electrons. The line's strength is |F|² times the number of equivalent reflections, 4, times the Lorentz and polarisation factor (1 + cos²2θ)/(sin²θ·cos θ) = 21.4. Neutrons have the same form without the factor 1 + cos²2θ.

#### Lines

From 2θ = 3.1° to 70°, 116 distinct reflections reach 1% of the strongest for X-rays or for neutrons. Reflections that overlap are listed apart.

| h k l | d (Å) | 2θ (°) | Equivalents | X-ray F (electrons) | X-ray strength (strongest = 100) | Neutron F (fm) | Neutron strength (strongest = 100) |
| --- | --- | --- | --- | --- | --- | --- | --- |
| 2 0 0 | 8.4951 | 10.40 | 2 | 35.1 | 5.1 | 15.1 | 18.0 |
| 2 0 −2 | 7.6734 | 11.52 | 2 | 37.5 | 4.8 | 6.7 | 2.9 |
| 0 0 2 | 6.2644 | 14.13 | 2 | 121.9 | 33.2 | 21.5 | 19.8 |
| 2 0 1 | 5.6429 | 15.69 | 2 | 44.0 | 3.5 | 9.2 | 3.0 |
| 4 0 −2 | 5.2560 | 16.85 | 2 | 64.3 | 6.4 | 10.5 | 3.3 |
| 4 0 0 | 4.2476 | 20.90 | 2 | 23.6 | 0.6 | 11.7 | 2.7 |
| 0 0 3 | 4.1763 | 21.26 | 2 | 43.6 | 1.8 | 10.0 | 1.9 |
| 2 0 2 | 4.0260 | 22.06 | 2 | 108.1 | 10.4 | 21.5 | 8.3 |
| 2 0 −4 | 3.7510 | 23.70 | 2 | 89.1 | 6.1 | 28.2 | 12.4 |
| 1 1 0 | 3.5993 | 24.72 | 4 | 40.5 | 2.3 | 16.0 | 7.4 |
| 6 0 −3 | 3.5040 | 25.40 | 2 | 71.7 | 3.4 | 17.0 | 4.0 |
| 6 0 −2 | 3.4684 | 25.66 | 2 | 46.5 | 1.4 | 6.8 | 0.6 |
| 4 0 1 | 3.4472 | 25.82 | 2 | 96.2 | 5.9 | 20.0 | 5.3 |
| 1 1 1 | 3.3492 | 26.59 | 4 | 26.6 | 0.9 | 6.4 | 1.0 |
| 6 0 −4 | 3.2879 | 27.10 | 2 | 247.8 | 35.6 | 68.2 | 56.2 |
| 3 1 −1 | 3.2528 | 27.40 | 4 | 46.5 | 2.4 | 10.8 | 2.8 |
| 3 1 −2 | 3.2132 | 27.74 | 4 | 71.8 | 5.7 | 13.0 | 3.9 |
| 6 0 −1 | 3.2018 | 27.84 | 2 | 102.6 | 5.8 | 22.7 | 5.9 |
| 0 0 4 | 3.1322 | 28.47 | 2 | 212.7 | 23.6 | 60.4 | 40.2 |
| 3 1 0 | 3.0875 | 28.90 | 4 | 243.4 | 60.0 | 68.4 | 100.0 |
| 6 0 −5 | 2.9322 | 30.46 | 2 | 50.4 | 1.2 | 12.5 | 1.5 |
| 2 0 −5 | 2.9206 | 30.58 | 2 | 67.7 | 2.1 | 17.3 | 2.9 |
| 6 0 0 | 2.8317 | 31.57 | 2 | 350.3 | 51.4 | 71.4 | 46.2 |
| 3 1 1 | 2.7946 | 32.00 | 4 | 39.2 | 1.2 | 10.3 | 1.9 |
| 3 1 −4 | 2.6748 | 33.47 | 4 | 368.2 | 100.0 | 77.0 | 96.2 |
| 8 0 −4 | 2.6280 | 34.09 | 2 | 37.9 | 0.5 | 17.2 | 2.3 |
| 5 1 −4 | 2.5778 | 34.77 | 4 | 64.3 | 2.8 | 7.2 | 0.8 |
| 1 1 3 | 2.5709 | 34.87 | 4 | 44.2 | 1.3 | 10.5 | 1.6 |
| 1 1 −4 | 2.5257 | 35.51 | 4 | 80.7 | 4.2 | 26.2 | 10.0 |
| 5 1 0 | 2.4974 | 35.93 | 4 | 15.0 | 0.1 | 10.4 | 1.5 |
| 6 0 1 | 2.4647 | 36.42 | 2 | 56.7 | 1.0 | 12.9 | 1.2 |
| 5 1 −5 | 2.3579 | 38.14 | 4 | 62.6 | 2.2 | 14.9 | 2.9 |
| 3 1 −5 | 2.3548 | 38.19 | 4 | 43.2 | 1.0 | 9.9 | 1.3 |
| 7 1 −4 | 2.3007 | 39.12 | 4 | 90.2 | 4.3 | 28.4 | 9.8 |
| 7 1 −2 | 2.2899 | 39.31 | 4 | 56.4 | 1.7 | 12.4 | 1.8 |
| 1 1 4 | 2.2279 | 40.46 | 4 | 60.4 | 1.8 | 8.2 | 0.8 |
| 1 1 −5 | 2.1900 | 41.19 | 4 | 53.5 | 1.3 | 13.4 | 2.0 |
| 3 1 3 | 2.1691 | 41.60 | 4 | 88.5 | 3.6 | 22.1 | 5.4 |
| 6 0 2 | 2.1454 | 42.08 | 2 | 97.2 | 2.1 | 22.5 | 2.7 |
| 8 0 −7 | 2.1277 | 42.45 | 2 | 73.0 | 1.2 | 17.3 | 1.6 |
| 3 1 −6 | 2.0688 | 43.72 | 4 | 85.6 | 3.0 | 20.6 | 4.2 |
| 7 1 −6 | 2.0495 | 44.15 | 4 | 85.0 | 2.9 | 19.8 | 3.9 |
| 5 1 2 | 2.0340 | 44.51 | 4 | 47.1 | 0.9 | 13.7 | 1.8 |
| 7 1 0 | 2.0266 | 44.68 | 4 | 51.5 | 1.0 | 19.4 | 3.6 |
| 4 0 4 | 2.0130 | 45.00 | 2 | 60.2 | 0.7 | 22.7 | 2.5 |
| 9 1 −4 | 1.9801 | 45.79 | 4 | 297.8 | 32.7 | 69.5 | 44.6 |
| 9 1 −3 | 1.9583 | 46.33 | 4 | 89.0 | 2.8 | 22.8 | 4.7 |
| 9 1 −5 | 1.9533 | 46.45 | 4 | 93.0 | 3.1 | 23.5 | 5.0 |
| 6 0 −8 | 1.9457 | 46.65 | 2 | 239.6 | 10.1 | 54.5 | 13.3 |
| 1 1 5 | 1.9448 | 46.67 | 4 | 152.2 | 8.2 | 38.9 | 13.6 |
| 8 0 −8 | 1.9184 | 47.35 | 2 | 137.4 | 3.2 | 28.4 | 3.5 |
| 1 1 −6 | 1.9139 | 47.47 | 4 | 122.4 | 5.1 | 31.1 | 8.4 |
| 3 1 4 | 1.9107 | 47.55 | 4 | 253.2 | 21.7 | 58.4 | 29.6 |
| 9 1 −2 | 1.8925 | 48.04 | 4 | 92.8 | 2.8 | 22.5 | 4.3 |
| 9 1 −6 | 1.8836 | 48.28 | 4 | 53.0 | 0.9 | 12.3 | 1.3 |
| 6 0 3 | 1.8810 | 48.35 | 2 | 104.3 | 1.8 | 29.4 | 3.6 |
| 4 0 −8 | 1.8755 | 48.50 | 2 | 63.5 | 0.7 | 23.3 | 2.3 |
| 7 1 1 | 1.8603 | 48.92 | 4 | 81.1 | 2.1 | 24.0 | 4.8 |
| 0 2 0 | 1.8414 | 49.46 | 2 | 339.5 | 17.8 | 82.3 | 27.5 |
| 10 0 −8 | 1.8047 | 50.53 | 2 | 101.8 | 1.5 | 33.6 | 4.4 |
| 2 2 0 | 1.7996 | 50.69 | 4 | 24.3 | 0.2 | 13.7 | 1.5 |
| 2 0 6 | 1.7953 | 50.82 | 2 | 52.7 | 0.4 | 16.3 | 1.0 |
| 9 1 −1 | 1.7949 | 50.83 | 4 | 126.6 | 4.7 | 35.9 | 10.0 |
| 0 0 7 | 1.7898 | 50.98 | 2 | 72.5 | 0.8 | 19.0 | 1.4 |
| 9 1 −7 | 1.7835 | 51.18 | 4 | 59.5 | 1.0 | 16.6 | 2.1 |
| 0 2 2 | 1.7667 | 51.70 | 4 | 80.4 | 1.8 | 20.2 | 3.1 |
| 12 0 −5 | 1.7602 | 51.91 | 2 | 116.8 | 1.9 | 33.6 | 4.2 |
| 4 0 5 | 1.7502 | 52.22 | 2 | 110.0 | 1.7 | 33.2 | 4.1 |
| 2 0 −8 | 1.7351 | 52.71 | 2 | 100.1 | 1.3 | 20.5 | 1.5 |
| 12 0 −4 | 1.7342 | 52.74 | 2 | 136.0 | 2.5 | 46.8 | 8.0 |
| 8 0 −9 | 1.7269 | 52.98 | 2 | 99.3 | 1.3 | 27.2 | 2.7 |
| 8 0 2 | 1.7236 | 53.09 | 2 | 100.2 | 1.3 | 27.9 | 2.8 |
| 6 0 −9 | 1.7177 | 53.29 | 2 | 103.4 | 1.4 | 27.7 | 2.7 |
| 12 0 −7 | 1.7111 | 53.51 | 2 | 72.5 | 0.7 | 19.8 | 1.4 |
| 5 1 −8 | 1.7038 | 53.76 | 4 | 93.1 | 2.2 | 34.6 | 8.4 |
| 7 1 2 | 1.6971 | 53.99 | 4 | 57.1 | 0.8 | 15.3 | 1.6 |
| 9 1 0 | 1.6800 | 54.58 | 4 | 116.7 | 3.4 | 41.7 | 12.0 |
| 12 0 −3 | 1.6784 | 54.64 | 2 | 84.3 | 0.9 | 25.8 | 2.3 |
| 2 2 2 | 1.6746 | 54.77 | 4 | 74.9 | 1.4 | 19.9 | 2.7 |
| 9 1 −8 | 1.6675 | 55.03 | 4 | 157.5 | 6.0 | 53.7 | 19.7 |
| 6 0 4 | 1.6649 | 55.12 | 2 | 103.7 | 1.3 | 37.7 | 4.8 |
| 2 2 −4 | 1.6530 | 55.55 | 4 | 63.8 | 1.0 | 25.7 | 4.4 |
| 12 0 −8 | 1.6439 | 55.88 | 2 | 218.7 | 5.6 | 54.6 | 9.9 |
| 6 2 −3 | 1.6301 | 56.40 | 4 | 52.3 | 0.6 | 15.7 | 1.6 |
| 3 1 −8 | 1.6255 | 56.58 | 4 | 126.5 | 3.6 | 45.0 | 13.2 |
| 4 2 1 | 1.6242 | 56.62 | 4 | 68.9 | 1.1 | 18.7 | 2.3 |
| 6 2 −4 | 1.6066 | 57.30 | 4 | 183.6 | 7.5 | 62.7 | 25.1 |
| 6 2 −1 | 1.5963 | 57.71 | 4 | 75.3 | 1.2 | 21.2 | 2.8 |
| 11 1 −2 | 1.5903 | 57.94 | 4 | 52.9 | 0.6 | 16.0 | 1.6 |
| 0 2 4 | 1.5874 | 58.06 | 4 | 158.7 | 5.4 | 55.5 | 19.3 |
| 0 0 8 | 1.5661 | 58.93 | 2 | 174.8 | 3.2 | 42.9 | 5.6 |
| 10 0 1 | 1.5643 | 59.00 | 2 | 122.6 | 1.6 | 34.0 | 3.5 |
| 11 1 −8 | 1.5641 | 59.01 | 4 | 63.4 | 0.8 | 26.5 | 4.3 |
| 12 0 −9 | 1.5593 | 59.21 | 2 | 105.8 | 1.1 | 29.0 | 2.6 |
| 2 2 −5 | 1.5577 | 59.28 | 4 | 51.4 | 0.5 | 16.0 | 1.5 |
| 9 1 −9 | 1.5474 | 59.71 | 4 | 52.6 | 0.6 | 16.9 | 1.7 |
| 6 2 0 | 1.5437 | 59.87 | 4 | 257.2 | 13.3 | 66.8 | 26.7 |
| 10 0 −10 | 1.5347 | 60.26 | 2 | 95.3 | 0.9 | 26.7 | 2.1 |
| 5 1 −9 | 1.5342 | 60.28 | 4 | 75.3 | 1.1 | 23.5 | 3.3 |
| 1 1 7 | 1.5277 | 60.56 | 4 | 48.2 | 0.5 | 13.6 | 1.1 |
| 2 0 −9 | 1.5263 | 60.62 | 2 | 165.2 | 2.7 | 47.3 | 6.6 |
| 12 0 −1 | 1.5107 | 61.31 | 2 | 125.5 | 1.5 | 36.8 | 3.9 |
| 8 2 −4 | 1.5081 | 61.43 | 4 | 28.5 | 0.2 | 15.5 | 1.4 |
| 1 1 −8 | 1.5072 | 61.47 | 4 | 28.5 | 0.2 | 14.2 | 1.2 |
| 14 0 −8 | 1.4732 | 63.05 | 2 | 89.9 | 0.7 | 19.6 | 1.1 |
| 4 0 −10 | 1.4603 | 63.67 | 2 | 104.1 | 0.9 | 30.2 | 2.5 |
| 3 1 −9 | 1.4586 | 63.75 | 4 | 46.5 | 0.4 | 14.7 | 1.2 |
| 13 1 −4 | 1.4579 | 63.79 | 4 | 54.0 | 0.5 | 20.6 | 2.3 |
| 11 1 0 | 1.4244 | 65.48 | 4 | 28.5 | 0.1 | 14.1 | 1.0 |
| 13 1 −3 | 1.4163 | 65.90 | 4 | 51.3 | 0.4 | 14.2 | 1.1 |
| 12 0 0 | 1.4159 | 65.92 | 2 | 148.8 | 1.8 | 38.6 | 3.9 |
| 6 2 2 | 1.3973 | 66.91 | 4 | 72.8 | 0.8 | 21.1 | 2.3 |
| 8 2 −7 | 1.3924 | 67.18 | 4 | 55.8 | 0.5 | 16.2 | 1.3 |
| 0 0 9 | 1.3921 | 67.19 | 2 | 82.3 | 0.5 | 25.5 | 1.6 |
| 1 1 8 | 1.3741 | 68.19 | 4 | 41.4 | 0.3 | 19.3 | 1.8 |
| 4 2 4 | 1.3587 | 69.07 | 4 | 46.7 | 0.3 | 20.8 | 2.1 |

### Limits

As a test, six supercells were drawn from the harmonic phonons' own distribution of displacements, with zero-point motion. This is the rms force that the harmonic constants miss in them, as a share of the whole, at the first of 100, 300 and 600 K where it passes 40%. The test's supercell is smaller than the phonons', and has harmonic constants of its own. A large share need not shift an element's mean frequency much.

| T (K) | All atoms of F2 | Li | Cr | As | Br |
| --- | --- | --- | --- | --- | --- |
| 300 | 35% | 53% | 28% | 28% | 35% |
| 600 | 48% | 69% | 35% | 43% | 48% |

Texture, absorption, anomalous scattering and diffuse scattering are left out. Each ordering is periodic, so lines that come only from its order would be weaker, broader or absent in a disordered sample. The neutron pattern is the nuclei's alone, with no magnetic lines. In F2 48% of the rms force at 600 K isn't harmonic, so its values at that temperature and above are rough. For Li in F2 53% of the rms force isn't harmonic at 300 K, so that element's motion is rough from there. No separate long-range electric term is added to the phonons, so the splitting of longitudinal from transverse optical modes is missing at Γ and rough near it.

## Local structure and the atoms' vibrations of polymorph F2

The phonons here are calculated in the learned interatomic potential that was used for the structure search.

Total scattering and X-ray absorption fine structure see distances between atoms, blurred by vibration. Neighbours tend to move together, so the blur is less than their separate motions would give. For two atoms joined by the unit vector d, the mean square relative displacement is σ² = d·U₁·d + d·U₂·d − 2⟨(d·u₁)(d·u₂)⟩, where U is an atom's own mean square displacement and the last term is summed over all the phonons with their phases.

Polymorph F2's values are those of ordering F2-1 (Cm, 20 atoms) alone. It stands for 100% of the weight at 300 K, which is its own and that of any other orderings that weren't calculated and are assigned to it. It is periodic, so disorder among the sites isn't included.

### Polymorph F2

The phonons are the learned potential's, from a supercell of 1860 atoms and a mesh of 20×6×6 wave vectors. Distances are those of its static structure, with no thermal expansion.

#### Near contacts

Each row is a set of contacts that symmetry makes equal, in the first shell of its two elements. Two elements are listed if their shortest distance is within 1.25 times the larger of their nearest-neighbour distances. A shell ends at the widest gap in their distances that begins within 1.35 times the shortest. σ² is in Å². The last column is the share of the two atoms' separate motion at 300 K that their moving together removes.

| Pair | Length (Å) | In the primitive cell | σ² at 20 K | σ² at 100 K | σ² at 200 K | σ² at 300 K | σ² at 450 K | σ² at 600 K | Correlation |
| --- | --- | --- | --- | --- | --- | --- | --- | --- | --- |
| Li–Br | 2.606 | 4 | 0.0105 | 0.0119 | 0.0164 | 0.0223 | 0.0317 | 0.0415 | 44% |
| Li–Br | 2.617 | 4 | 0.0104 | 0.0118 | 0.0164 | 0.0221 | 0.0315 | 0.0412 | 43% |
| Li–Br | 2.665 | 2 | 0.0120 | 0.0142 | 0.0206 | 0.0285 | 0.0410 | 0.0539 | 49% |
| Li–Br | 2.672 | 4 | 0.0119 | 0.0139 | 0.0202 | 0.0278 | 0.0400 | 0.0525 | 36% |
| Li–Br | 2.709 | 4 | 0.0130 | 0.0155 | 0.0231 | 0.0321 | 0.0465 | 0.0611 | 30% |
| Li–Br | 2.723 | 2 | 0.0165 | 0.0207 | 0.0328 | 0.0467 | 0.0683 | 0.0903 | 38% |
| Li–Br | 2.790 | 2 | 0.0164 | 0.0216 | 0.0347 | 0.0496 | 0.0726 | 0.0960 | 36% |
| Cr–As | 2.500 | 2 | 0.0023 | 0.0025 | 0.0035 | 0.0047 | 0.0067 | 0.0088 | 82% |
| Cr–As | 2.691 | 4 | 0.0032 | 0.0043 | 0.0069 | 0.0099 | 0.0144 | 0.0191 | 64% |
| Cr–Br | 2.524 | 4 | 0.0023 | 0.0026 | 0.0037 | 0.0050 | 0.0072 | 0.0095 | 82% |
| Cr–Br | 2.550 | 4 | 0.0026 | 0.0030 | 0.0043 | 0.0059 | 0.0086 | 0.0112 | 79% |
| Cr–Br | 2.564 | 4 | 0.0025 | 0.0029 | 0.0043 | 0.0059 | 0.0085 | 0.0112 | 78% |
| Cr–Br | 2.644 | 2 | 0.0032 | 0.0042 | 0.0067 | 0.0095 | 0.0139 | 0.0184 | 75% |
| Cr–Br | 2.854 | 2 | 0.0049 | 0.0075 | 0.0132 | 0.0193 | 0.0285 | 0.0379 | 60% |
| Cr–Br | 3.125 | 2 | 0.0061 | 0.0117 | 0.0215 | 0.0317 | 0.0471 | 0.0627 | 29% |
| As–As | 2.614 | 2 | 0.0027 | 0.0034 | 0.0054 | 0.0077 | 0.0113 | 0.0149 | 75% |

Where a shell is narrow, a measurement sees its thermal σ² and the static variance of its lengths added together. By kind, and split at any gap of over 0.2 Å, these are:

| Pair | Contacts in the primitive cell | Mean length (Å) | Static variance (Å²) | Thermal σ² at 20 K (Å²) | At 300 K | Range of lengths (Å) | Range of σ² at 300 K |
| --- | --- | --- | --- | --- | --- | --- | --- |
| Li–Br | 22 | 2.671 | 0.0031 | 0.0124 | 0.0303 | 2.606 to 2.790 | 0.0221 to 0.0496 |
| Cr–As | 6 | 2.627 | 0.0081 | 0.0029 | 0.0081 | 2.500 to 2.691 | 0.0047 to 0.0099 |
| Cr–Br from 2.52 Å | 14 | 2.560 | 0.0014 | 0.0026 | 0.0062 | 2.524 to 2.644 | 0.0050 to 0.0095 |
| Cr–Br from 2.85 Å | 2 | 2.854 | 0.0000 | 0.0049 | 0.0193 | 2.854 to 2.854 | 0.0193 to 0.0193 |
| Cr–Br from 3.12 Å | 2 | 3.125 | 0.0000 | 0.0061 | 0.0317 | 3.125 to 3.125 | 0.0317 to 0.0317 |
| As–As | 2 | 2.614 | 0.0000 | 0.0027 | 0.0077 | 2.614 to 2.614 | 0.0077 to 0.0077 |

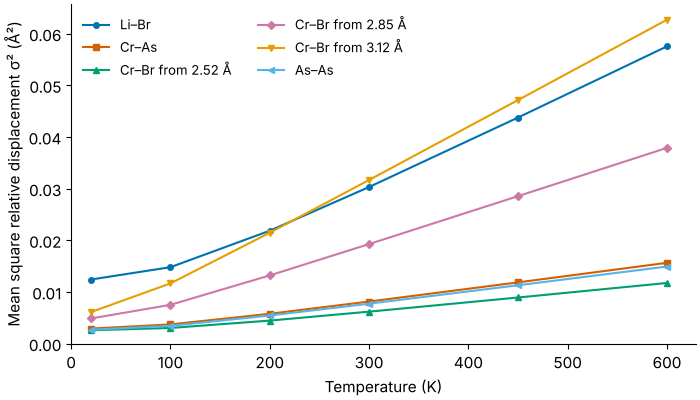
The mean σ² of each kind of near contact in F2. A stiff bond has a small value that rises slowly.

#### Pair distribution

Every pair within 13.5 Å adds a Gaussian of variance σ² at its distance. With ρᵢⱼ(r) the pairs of two elements per Å and per atom, each counted from both of its atoms, ρ the atoms per Å³ and w an element's weight, G(r) = Σ wᵢ·wⱼ·ρᵢⱼ(r)/(⟨w⟩²·r) − 4πr·ρ. Here ρ = 1/23.665. For X-rays w is taken as the atomic number, and for neutrons it is the natural element's scattering length in pymatgen's table. That length is negative for Li, whose pairs with the other elements give negative peaks. At 300 K, in 1/Å²:

| r (Å) | X-rays | neutrons |
| --- | --- | --- |
| 1.20 | −0.64 | −0.64 |
| 1.30 | −0.69 | −0.69 |
| 1.40 | −0.74 | −0.74 |
| 1.50 | −0.80 | −0.80 |
| 1.60 | −0.85 | −0.85 |
| 1.70 | −0.90 | −0.90 |
| 1.80 | −0.96 | −0.96 |
| 1.90 | −1.01 | −1.01 |
| 2.00 | −1.06 | −1.06 |
| 2.10 | −1.11 | −1.12 |
| 2.20 | −1.16 | −1.20 |
| 2.30 | −1.16 | −1.34 |
| 2.40 | −0.40 | −0.89 |
| 2.50 | 2.50 | 1.68 |
| 2.60 | 2.76 | 1.64 |
| 2.70 | 0.71 | −0.52 |
| 2.80 | −0.49 | −1.46 |
| 2.90 | −1.04 | −1.59 |
| 3.00 | −1.26 | −1.52 |
| 3.10 | −1.40 | −1.52 |
| 3.20 | −1.51 | −1.59 |
| 3.30 | −1.55 | −1.61 |
| 3.40 | −1.17 | −1.11 |
| 3.50 | 0.24 | 0.69 |
| 3.60 | 2.31 | 3.31 |
| 3.70 | 3.59 | 5.00 |
| 3.80 | 3.57 | 5.08 |
| 3.90 | 2.72 | 4.05 |
| 4.00 | 1.52 | 2.53 |
| 4.10 | 0.45 | 1.12 |
| 4.20 | −0.18 | 0.18 |
| 4.30 | −0.40 | −0.35 |
| 4.40 | −0.38 | −0.64 |
| 4.50 | −0.43 | −0.95 |
| 4.60 | −0.70 | −1.36 |
| 4.70 | −1.04 | −1.69 |
| 4.80 | −1.30 | −1.83 |
| 4.90 | −1.43 | −1.75 |
| 5.00 | −1.24 | −1.26 |
| 5.10 | −0.89 | −0.59 |
| 5.20 | −0.90 | −0.48 |
| 5.30 | −1.26 | −0.91 |
| 5.40 | −1.64 | −1.50 |
| 5.50 | −1.58 | −1.69 |
| 5.60 | −0.81 | −1.17 |
| 5.70 | 0.37 | −0.27 |
| 5.80 | 1.03 | 0.07 |
| 5.90 | 0.83 | −0.38 |
| 6.00 | 0.36 | −0.91 |
| 6.10 | 0.10 | −1.01 |
| 6.20 | 0.30 | −0.46 |
| 6.30 | 1.08 | 0.85 |
| 6.40 | 2.10 | 2.43 |
| 6.50 | 2.65 | 3.37 |
| 6.60 | 2.39 | 3.23 |
| 6.70 | 1.54 | 2.33 |
| 6.80 | 0.44 | 1.12 |
| 6.90 | −0.58 | 0.00 |
| 7.00 | −1.23 | −0.72 |
| 7.10 | −1.39 | −0.87 |
| 7.20 | −1.23 | −0.68 |
| 7.30 | −1.21 | −0.72 |
| 7.40 | −1.50 | −1.15 |
| 7.50 | −1.64 | −1.45 |
| 7.60 | −1.26 | −1.22 |
| 7.70 | −0.55 | −0.68 |
| 7.80 | 0.12 | −0.22 |
| 7.90 | 0.64 | 0.17 |
| 8.00 | 1.18 | 0.75 |

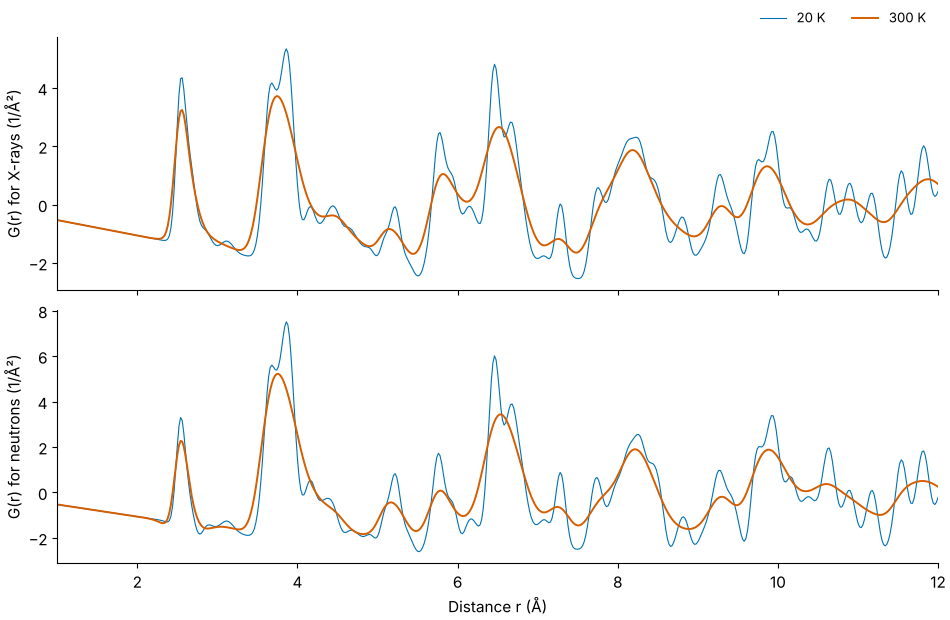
The reduced pair distribution function of F2 at 20 and 300 K, weighted for X-rays and for neutrons. The peaks' widths come from harmonic vibration alone, with no instrument's blur.

#### Kinetic energies and isotopes

An atom's kinetic energy K is half of its share of every mode's energy, and its mean force constant is its mass times its mean square angular frequency. K exceeds the classical 3kT/2 by an amount that, when hot, goes as the force constant over the mass, so among one element's sites the stiffest draws the heavy isotopes most. Modes too soft to count elsewhere are given their classical energy here. For a nominal isotope one unit heavier than the element's mean mass m, whether or not it has one, ln β = (K/kT − 3/2)/(m + 1), to first order in the mass. For the first site below at 300 K that is (42.637/25.852 − 1.5)/(6.94 + 1) = 18.80×10⁻³. Between two phases at equilibrium the difference of their 1000 ln β is the vibrational part of the fractionation, per thousand. In the heaviest elements the nucleus's size matters more.

| Element | Atoms | Nearest neighbour (Å) | K at 20 K (meV) | K at 300 K | K at 600 K | Force constant (N/m) | 1000 ln β at 300 K | At 600 K |
| --- | --- | --- | --- | --- | --- | --- | --- | --- |
| Li | 1 | 2.665 | 20.987 | 42.637 | 79.519 | 22 | 18.80 | 4.78 |
| Li | 2 | 2.606 | 21.965 | 43.166 | 79.798 | 25 | 21.38 | 5.46 |
| Li | 1 | 2.672 | 20.513 | 42.545 | 79.473 | 21 | 18.35 | 4.67 |
| Cr | 2 | 2.524 | 16.712 | 41.690 | 79.038 | 123 | 2.13 | 0.54 |
| Cr | 2 | 2.500 | 17.060 | 41.654 | 79.017 | 121 | 2.10 | 0.53 |
| As | 2 | 2.500 | 12.995 | 40.483 | 78.418 | 103 | 0.87 | 0.22 |
| Br | 2 | 2.550 | 10.443 | 39.924 | 78.134 | 74 | 0.55 | 0.14 |
| Br | 2 | 2.617 | 9.564 | 39.662 | 78.001 | 56 | 0.42 | 0.11 |
| Br | 2 | 2.606 | 8.990 | 39.558 | 77.948 | 50 | 0.37 | 0.09 |
| Br | 2 | 2.524 | 10.881 | 40.056 | 78.202 | 82 | 0.61 | 0.15 |
| Br | 2 | 2.564 | 10.896 | 39.981 | 78.163 | 77 | 0.58 | 0.15 |

### Limits

As a test, six supercells were drawn from the harmonic phonons' own distribution of displacements, with zero-point motion. This is the rms force that the harmonic constants miss in them, as a share of the whole, at the first of 100, 300 and 600 K where it passes 40%. The test's supercell is smaller than the phonons', and has harmonic constants of its own. A large share need not shift an element's mean frequency much.

| T (K) | All atoms of F2 | Li | Cr | As | Br |
| --- | --- | --- | --- | --- | --- |
| 300 | 35% | 53% | 28% | 28% | 35% |
| 600 | 48% | 69% | 35% | 43% | 48% |

The motion is harmonic, so the peaks are symmetric. These values have no error bar of their own. The potential has no spins, so magnetic order, its heat capacity and its coupling to the lattice are left out. In F2 48% of the rms force at 600 K isn't harmonic, so its values at that temperature and above are rough. For Li in F2 53% of the rms force isn't harmonic at 300 K, so that element's motion is rough from there. No separate long-range electric term is added to the phonons, so the splitting of longitudinal from transverse optical modes is missing at Γ and rough near it.

## Optical properties of Li2Cr2AsBr5 in polymorph F2

Values are for ordering F2-1 (Cm) alone. It stands for 100% of this polymorph's weight at 300 K, which includes any orderings that have no DFT of their own.

#### Set-up

The cell has 20 atoms, and these vectors in Å, which fix the axes x, y and z and all fractional coordinates: a₁ = (0.0000, -3.6614, 0.0000); a₂ = (-10.4806, 1.8307, 0.0350); a₃ = (-1.4058, 1.8307, -12.3871). The ground state is that of r²SCAN+rVV10 in VASP, at 600 eV on a 7×3×2 mesh, with 168 valence electrons. A Hubbard U − J of 2.1 eV on the d shell of Cr is added, as calculated in VASP for this composition, chosen within the range tried to match HSE06's moment, and the structure is kept as it was relaxed, without a U and with the relaxation's own spins. The spins are in the lowest collinear order that was found for a cell of 20 atoms, with opposed sublattices.

```
       N       E                     dE             d eps       ncg     rms          rms(c)
DAV:   1     0.378094287499E+04    0.37809E+04   -0.67730E+04 13736   0.407E+03
DAV:   2     0.789314080277E+03   -0.29916E+04   -0.28115E+04 14200   0.177E+03
DAV:   3    -0.110368653382E+03   -0.89968E+03   -0.85366E+03 16776   0.695E+02
DAV:   4    -0.281723514228E+03   -0.17135E+03   -0.16504E+03 16896   0.337E+02
DAV:   5    -0.304520683748E+03   -0.22797E+02   -0.22154E+02 17264   0.139E+02
DAV:   6    -0.308087308234E+03   -0.35666E+01   -0.34473E+01 17288   0.453E+01    0.387E+01
DAV:   7    -0.254044779076E+03    0.54043E+02   -0.89306E+01 15640   0.107E+02    0.187E+01
DAV:   8    -0.258620813850E+03   -0.45760E+01   -0.16357E+01 16688   0.291E+01    0.147E+01
DAV:   9    -0.259641170447E+03   -0.10204E+01   -0.38510E+00 16592   0.192E+01    0.801E+00
DAV:  10    -0.259606385009E+03    0.34785E-01   -0.17322E+00 16800   0.101E+01    0.450E+00
DAV:  11    -0.259695419405E+03   -0.89034E-01   -0.66747E-01 17424   0.774E+00    0.165E+00
DAV:  12    -0.259728888522E+03   -0.33469E-01   -0.11172E-01 16536   0.320E+00    0.733E-01
DAV:  13    -0.259728706898E+03    0.18162E-03   -0.24780E-02 17024   0.162E+00    0.413E-01
DAV:  14    -0.259727565160E+03    0.11417E-02   -0.16592E-02 15888   0.805E-01    0.168E-01
DAV:  15    -0.259728051376E+03   -0.48622E-03   -0.23088E-03 16632   0.527E-01    0.117E-01
DAV:  16    -0.259728154305E+03   -0.10293E-03   -0.61650E-04 15520   0.258E-01    0.601E-02
DAV:  17    -0.259728121432E+03    0.32873E-04   -0.42591E-04 16280   0.207E-01    0.314E-02
DAV:  18    -0.259728124961E+03   -0.35294E-05   -0.17135E-04 13744   0.915E-02    0.198E-02
DAV:  19    -0.259728113995E+03    0.10967E-04   -0.10870E-05  7984   0.497E-02    0.119E-02
DAV:  20    -0.259728119194E+03   -0.51992E-05   -0.75856E-06  7672   0.559E-02
   1 F= -.25972812E+03 E0= -.25972812E+03  d E =-.418412E-67  mag=     0.0000
```

Its density was then held while many empty bands were found on other meshes. ε₂ is the sum of the squared dipoles of all the vertical transitions at each energy, integrated by tetrahedra, and ε₁ follows from it by the Kramers–Kronig relation. This treats electrons and holes as independent, so it has no excitons, no local fields and no transitions that need a phonon. These are the optical run's main settings.

```
ENCUT = 600
NBANDS = 228
ISMEAR = -5
SIGMA = 0.03
ISPIN = 2
LDAU = True
LDAUL = -1 2 -1 -1
LDAUU = 0.0 2.1 0.0 0.0
METAGGA = R2SCAN
LUSE_VDW = True
BPARAM = 11.95
CPARAM = 0.0093
ICHARG = 11
LOPTICS = True
OMEGAMAX = 120
NEDOS = 12001
CSHIFT = 1e-06
```

#### Convergence

On the 6×2×1 mesh VASP's real part begins with the static tensor:

```
  frequency dependent      REAL DIELECTRIC FUNCTION (independent particle, no local field effects) density-density
     E(ev)        X           Y           Z          XY          YZ          ZX
    0.000000    5.654746    5.717455    4.421471   -0.000000    0.000000   -0.204433
```

On the 8×3×2 mesh VASP's real part begins with the static tensor:

```
  frequency dependent      REAL DIELECTRIC FUNCTION (independent particle, no local field effects) density-density
     E(ev)        X           Y           Z          XY          YZ          ZX
    0.000000    5.677499    5.629131    4.464293   -0.000000    0.000000   -0.209162
```

| Mesh | Distinct points | Bands | Complete to (eV) | Least direct gap (eV) | ε₁(0) along x | Along y | Along z | Mean |
| --- | --- | --- | --- | --- | --- | --- | --- | --- |
| 6×2×1 | 8 | 232 | 22.75 | 1.231 | 5.655 | 5.718 | 4.421 | 5.265 |
| 8×3×2 | 26 | 240 | 23.24 | 1.258 | 5.678 | 5.629 | 4.464 | 5.257 |

A run is complete up to its top band's lowest level, measured from the valence top. VASP rounds the number of bands up to suit its processors, so two meshes can have unlike numbers. The finer mesh is the one used from here on. As a check, the static limit was also summed directly from the dipoles at the mesh's points, as ε = 1 + (8π e²/V) Σ w r²/ΔE, where r² is the squared dipole as a mean over x, y and z, with e² = 14.400 eV Å, V = 475.52 Å³ and w each point's weight with its spins. That gives 5.280, against 5.257 from VASP. Up to 20 eV, where both runs are complete, this sum is 5.225 on the coarser mesh and 5.211 on the finer. The table shows how this sum and the oscillator strengths build up with the transitions' energy.

| Up to (eV) | ε₁(0) so far | Electrons' worth of strength |
| --- | --- | --- |
| 2 | 1.422 | 0.35 |
| 3 | 1.976 | 1.49 |
| 4 | 2.294 | 2.82 |
| 5 | 2.662 | 5.43 |
| 6 | 2.983 | 8.81 |
| 7 | 3.346 | 14.13 |
| 8 | 3.687 | 20.75 |
| 9 | 4.040 | 29.57 |
| 10 | 4.363 | 39.59 |
| 12 | 4.814 | 58.13 |
| 14 | 5.030 | 70.50 |
| 16 | 5.120 | 77.34 |
| 18 | 5.173 | 82.63 |
| 20 | 5.211 | 87.29 |
| 22 | 5.235 | 91.01 |
| 24 | 5.250 | 93.62 |
| 26 | 5.258 | 95.45 |
| 28 | 5.262 | 96.40 |
| 30 | 5.263 | 96.58 |
| all | 5.280 | 110.87 |

A complete set of bands would give about the cell's 168 electrons, so 57 are missing, all in transitions above 23.24 eV. One electron's strength at the energy ΔE adds (4π e² ħ²/mV)/ΔE² = 2.90 eV²/ΔE² to the static permittivity. So the permittivity here is too low, by at most 57 × 2.90/23.24² = 0.31, and by less as far as those transitions lie higher.

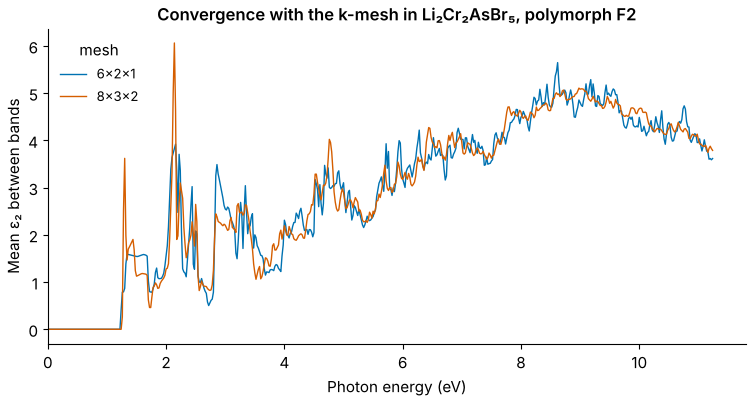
The mean ε₂ of transitions between bands on each k-mesh, as calculated, with no shift and no further smoothing.

#### The gap

The band edges were sought on the finer mesh and in a further run at the held density, at Γ and at the points where the band edges lay without a U. These are VASP's levels in eV round the gap, where the edges and the least direct gap lie.

```
 spin component 2
 k-point     4 :       0.0000    0.0000    0.0000
  band No.  band energies     occupation
     83       2.2969      1.00000
     84       2.5700      1.00000
     85       4.2586      0.00000
     86       4.3716      0.00000
 spin component 1
 k-point    11 :      -0.3750    0.3333    0.0000
  band No.  band energies     occupation
     83       1.4094      1.00000
     84       1.4941      1.00000
     85       3.3994      0.00000
     86       3.8598      0.00000
 spin component 2
 k-point     1 :       0.1250    0.0000    0.5000
  band No.  band energies     occupation
     83       2.3337      1.00000
     84       2.4244      1.00000
     85       3.6827      0.00000
     86       4.5518      0.00000
```

So r²SCAN+rVV10+U has the valence top at Γ, spin 2 and the conduction bottom at (-0.375, 0.333, 0), spin 1, and its gap is 3.3994 − 2.5700 = 0.829 eV. The least direct gap is 1.258 eV, at (0.125, 0, 0.5), spin 2.

A semilocal functional tends to make gaps too narrow, so the levels were calculated again in the hybrid HSE06, with no U. A gap needs fewer k-points than a spectrum does. It was run at 500 eV on a 4×2×1 mesh, with the points where the band edges lay without a U added at no weight where the mesh lacks them. r²SCAN+U was run first with the same settings and no rVV10, to give the starting orbitals and a gap to compare with.

```
 spin component 1
 k-point     1 :       0.0000    0.0000    0.0000
  band No.  band energies     occupation
     83       1.6369      1.00000
     84       1.9545      1.00000
     85       3.4970      0.00000
     86       3.9277      0.00000
 k-point     2 :       0.2500    0.0000    0.0000
  band No.  band energies     occupation
     83       1.5347      1.00000
     84       1.6628      1.00000
     85       3.4455      0.00000
     86       3.6514      0.00000
 k-point     3 :       0.5000    0.0000    0.0000
  band No.  band energies     occupation
     83       1.4000      1.00000
     84       1.5127      1.00000
     85       3.9135      0.00000
     86       3.9566      0.00000
 k-point     4 :       0.0000    0.5000    0.0000
  band No.  band energies     occupation
     83       1.4838      1.00000
     84       1.9003      1.00000
     85       3.5527      0.00000
     86       3.9276      0.00000
 k-point     5 :       0.2500    0.5000    0.0000
  band No.  band energies     occupation
     83       1.5535      1.00000
     84       1.6724      1.00000
     85       3.4739      0.00000
     86       3.6467      0.00000
 k-point     6 :       0.5000    0.5000    0.0000
  band No.  band energies     occupation
     83       1.4099      1.00000
     84       1.5103      1.00000
     85       3.9258      0.00000
     86       3.9368      0.00000
 k-point     7 :      -0.2382   -0.3809   -0.3809
  band No.  band energies     occupation
     83       1.5281      1.00000
     84       1.7379      1.00000
     85       3.5283      0.00000
     86       3.6407      0.00000
 spin component 2
 k-point     1 :       0.0000    0.0000    0.0000
  band No.  band energies     occupation
     83       2.3161      1.00000
     84       2.5878      1.00000
     85       4.2771      0.00000
     86       4.4097      0.00000
 k-point     2 :       0.2500    0.0000    0.0000
  band No.  band energies     occupation
     83       2.2562      1.00000
     84       2.3996      1.00000
     85       3.7223      0.00000
     86       4.5503      0.00000
 k-point     3 :       0.5000    0.0000    0.0000
  band No.  band energies     occupation
     83       2.1666      1.00000
     84       2.2161      1.00000
     85       4.4749      0.00000
     86       4.4954      0.00000
 k-point     4 :       0.0000    0.5000    0.0000
  band No.  band energies     occupation
     83       2.4338      1.00000
     84       2.5640      1.00000
     85       4.2662      0.00000
     86       4.4171      0.00000
 k-point     5 :       0.2500    0.5000    0.0000
  band No.  band energies     occupation
     83       2.2463      1.00000
     84       2.3783      1.00000
     85       3.7230      0.00000
     86       4.5601      0.00000
 k-point     6 :       0.5000    0.5000    0.0000
  band No.  band energies     occupation
     83       2.1623      1.00000
     84       2.2221      1.00000
     85       4.4720      0.00000
     86       4.4922      0.00000
 k-point     7 :      -0.2382   -0.3809   -0.3809
  band No.  band energies     occupation
     83       2.2600      1.00000
     84       2.3824      1.00000
     85       3.7094      0.00000
     86       4.5886      0.00000
```

Its gap is 3.4455 − 2.5878 = 0.858 eV, and its least direct gap among these few points 1.323 eV. The hybrid then took these settings and cycles.

```
ENCUT = 500
NBANDS = 96
ISPIN = 2
GGA = PE
LHFCALC = True
HFSCREEN = 0.20787
PRECFOCK = Fast
```

```
       N       E                     dE             d eps       ncg     rms          rms(c)
DAV:   1    -0.128506704015E+03   -0.12851E+03   -0.46910E+00  3872   0.171E+01    0.273E+00
DAV:   2    -0.128547363836E+03   -0.40660E-01   -0.28539E-01  4596   0.658E+00    0.210E+00
DAV:   3    -0.128541141351E+03    0.62225E-02   -0.39904E-02  4816   0.187E+00    0.157E+00
DAV:   4    -0.128535089783E+03    0.60516E-02   -0.60246E-03  3520   0.781E-01    0.113E+00
DAV:   5    -0.128532031767E+03    0.30580E-02   -0.38754E-03  3052   0.528E-01    0.809E-01
DAV:   6    -0.128530675192E+03    0.13566E-02   -0.23707E-03  2520   0.499E-01    0.578E-01
DAV:   7    -0.128530043204E+03    0.63199E-03   -0.13086E-03  2076   0.434E-01    0.423E-01
DAV:   8    -0.128529740695E+03    0.30251E-03   -0.88374E-04  1868   0.487E-01    0.313E-01
DAV:   9    -0.128529648353E+03    0.92342E-04   -0.11562E-03  2040   0.432E-01
   1 F= -.12852965E+03 E0= -.12852965E+03  d E =-.153739E-12  mag=    -0.0000
```

These are its levels at every point that was run.

```
 spin component 1
 k-point     1 :       0.0000    0.0000    0.0000
  band No.  band energies     occupation
     83       1.0573      1.00000
     84       1.5982      1.00000
     85       3.6115      0.00000
     86       4.3259      0.00000
 k-point     2 :       0.2500    0.0000    0.0000
  band No.  band energies     occupation
     83       0.9108      1.00000
     84       1.2810      1.00000
     85       3.6109      0.00000
     86       4.0255      0.00000
 k-point     3 :       0.5000    0.0000    0.0000
  band No.  band energies     occupation
     83       0.7479      1.00000
     84       0.8798      1.00000
     85       4.1105      0.00000
     86       4.1544      0.00000
 k-point     4 :       0.0000    0.5000    0.0000
  band No.  band energies     occupation
     83       0.8584      1.00000
     84       1.5511      1.00000
     85       3.6688      0.00000
     86       4.3263      0.00000
 k-point     5 :       0.2500    0.5000    0.0000
  band No.  band energies     occupation
     83       0.9508      1.00000
     84       1.2794      1.00000
     85       3.6426      0.00000
     86       4.0214      0.00000
 k-point     6 :       0.5000    0.5000    0.0000
  band No.  band energies     occupation
     83       0.7597      1.00000
     84       0.8754      1.00000
     85       4.1125      0.00000
     86       4.1428      0.00000
 k-point     7 :      -0.2382   -0.3809   -0.3809
  band No.  band energies     occupation
     83       0.9386      1.00000
     84       1.3401      1.00000
     85       3.7001      0.00000
     86       4.0115      0.00000
 spin component 2
 k-point     1 :       0.0000    0.0000    0.0000
  band No.  band energies     occupation
     83       1.8619      1.00000
     84       2.3851      1.00000
     85       4.5849      0.00000
     86       4.6165      0.00000
 k-point     2 :       0.2500    0.0000    0.0000
  band No.  band energies     occupation
     83       1.9278      1.00000
     84       1.9683      1.00000
     85       3.9740      0.00000
     86       4.7506      0.00000
 k-point     3 :       0.5000    0.0000    0.0000
  band No.  band energies     occupation
     83       1.7206      1.00000
     84       1.7761      1.00000
     85       4.7648      0.00000
     86       4.8555      0.00000
 k-point     4 :       0.0000    0.5000    0.0000
  band No.  band energies     occupation
     83       1.9928      1.00000
     84       2.3612      1.00000
     85       4.5719      0.00000
     86       4.5737      0.00000
 k-point     5 :       0.2500    0.5000    0.0000
  band No.  band energies     occupation
     83       1.9154      1.00000
     84       1.9541      1.00000
     85       3.9737      0.00000
     86       4.8026      0.00000
 k-point     6 :       0.5000    0.5000    0.0000
  band No.  band energies     occupation
     83       1.7162      1.00000
     84       1.7824      1.00000
     85       4.7620      0.00000
     86       4.8547      0.00000
 k-point     7 :      -0.2382   -0.3809   -0.3809
  band No.  band energies     occupation
     83       1.9390      1.00000
     84       1.9581      1.00000
     85       3.9564      0.00000
     86       4.8337      0.00000
```

The valence top lies at Γ in spin 2 and the conduction bottom at (0.25, 0, 0) in spin 1, so the gap is 3.6109 − 2.3851 = 1.226 eV. Among these points the least direct gap is 1.998 eV, at (-0.238, -0.381, -0.381). At the same settings the hybrid thus changes the gap by +0.368 eV. Those settings, with no rVV10, a lower cutoff and fewer points, take the gap from r²SCAN+rVV10+U's 0.829 to 0.858 eV, which no error bar here covers. Against the gap of the spectrum's own bands, HSE06's lies 1.2258 − 0.8294 = 0.3964 eV higher. Moving all their empty levels up by that puts their least direct gap at 1.258 + 0.396 = 1.65 eV.

These are the gaps within each spin, from the levels of those two runs.

| Spin | r²SCAN+U (eV) | HSE06 (eV) | Change |
| --- | --- | --- | --- |
| 1 | 1.491 | 2.013 | +0.522 |
| 2 | 1.122 | 1.571 | +0.449 |

For an error bar both were run again on a 3×1×1 mesh. First r²SCAN+U, then HSE06:

```
 spin component 2
 k-point     1 :       0.0000    0.0000    0.0000
  band No.  band energies     occupation
     83       2.3438      1.00000
     84       2.5968      1.00000
     85       4.2824      0.00000
     86       4.4165      0.00000
 spin component 1
 k-point     2 :       0.3333    0.0000    0.0000
  band No.  band energies     occupation
     83       1.4164      1.00000
     84       1.5116      1.00000
     85       3.3912      0.00000
     86       3.7644      0.00000
```

```
 spin component 2
 k-point     1 :       0.0000    0.0000    0.0000
  band No.  band energies     occupation
     83       1.8842      1.00000
     84       2.3668      1.00000
     85       4.5843      0.00000
     86       4.6361      0.00000
 spin component 1
 k-point     2 :       0.3333    0.0000    0.0000
  band No.  band energies     occupation
     83       0.8933      1.00000
     84       1.0031      1.00000
     85       3.5487      0.00000
     86       4.1809      0.00000
```

Here the gaps are 3.3912 − 2.5968 = 0.794 eV and 3.5487 − 2.3668 = 1.182 eV, so the hybrid's change is +0.387 eV. HSE06's gaps on the two meshes differ by |1.2258 − 1.1819| = 0.0439 eV.

Heavy atoms' orbitals make up part of the band edges, so r²SCAN+U was also run with spinors and spin–orbit coupling, self-consistently on a 3×1×1 mesh with the points where the band edges lay without a U added, and with the spins along z. These are the edges without the coupling, and then with it, where each level holds one electron.

```
 spin component 2
 k-point     1 :       0.0000    0.0000    0.0000
  band No.  band energies     occupation
     83       2.3439      1.00000
     84       2.5968      1.00000
     85       4.2824      0.00000
     86       4.4166      0.00000
 spin component 1
 k-point     2 :       0.3333    0.0000    0.0000
  band No.  band energies     occupation
     83       1.4164      1.00000
     84       1.5115      1.00000
     85       3.3912      0.00000
     86       3.7643      0.00000
```

```
 k-point     1 :       0.0000    0.0000    0.0000
  band No.  band energies     occupation
    165       1.9166      1.00000
    166       2.0166      1.00000
    167       2.3490      1.00000
    168       2.6055      1.00000
    169       3.5346      0.00000
    170       3.9238      0.00000
    171       3.9566      0.00000
    172       4.2803      0.00000
 k-point     3 :      -0.3333    0.0000    0.0000
  band No.  band energies     occupation
    165       1.4681      1.00000
    166       1.5273      1.00000
    167       2.2139      1.00000
    168       2.3759      1.00000
    169       3.3749      0.00000
    170       3.7797      0.00000
    171       3.7998      0.00000
    172       3.9680      0.00000
```

The gap goes from 3.3912 − 2.5968 = 0.794 eV to 3.3749 − 2.6055 = 0.769 eV, a change of -0.025 eV. Added to HSE06's gap, that gives 1.20 eV. The spectrum below leaves the coupling out.

#### Which transitions are allowed

A transition's oscillator strength along an axis is f = ΔE |r|² / (ħ²/2m), with r the dipole between its two states, read from VASP's file WAVEDER. It is added up over degenerate levels, for one spin. ħ²/2m is 3.810 eV Å². Here and below, physical constants are CODATA's. V1 is the highest filled band and C1 the lowest empty one. Here a transition counts as allowed if f reaches 0.05 along some axis, as forbidden if it stays under 0.001, and as weak in between. These are the lowest at the points of the further run, among those from at most the 11 highest filled bands to at most the 7 lowest empty ones, with r²SCAN+rVV10+U's own energies.

At (0.125, 0, 0.5):

| ΔE (eV) | Spin | From | To | r² along x, y, z (Å²) | f along x | f along y | f along z | Kind |
| --- | --- | --- | --- | --- | --- | --- | --- | --- |
| 1.258 | 2 | V1 (Cr d 66%, Br p 17% and As p 13%) | C1 (Cr d 72% and As p 11%) | 2.2136, 0.0052, 0.4303 | 0.7311 | 0.0017 | 0.1421 | allowed |
| 1.349 | 2 | V2 (Cr d 76% and Br p 13%) | C1 (Cr d 72% and As p 11%) | 0.0005, 0.3162, 0.0105 | 0.0002 | 0.1120 | 0.0037 | allowed |
| 1.835 | 1 | V1 (As p 67%, Cr d 18% and Br p 11%) | C1 (Cr d 78% and Br p 18%) | 0.0060, 0.0008, 0.0194 | 0.0029 | 0.0004 | 0.0094 | weak |
| 1.845 | 1 | V1 (As p 67%, Cr d 18% and Br p 11%) | C2 (Cr d 78% and Br p 18%) | 0.0034, 0.0014, 0.0053 | 0.0016 | 0.0007 | 0.0026 | weak |
| 1.855 | 2 | V3 (Cr d 65% and As p 26%) | C1 (Cr d 72% and As p 11%) | 0.0643, 0.0115, 0.0115 | 0.0313 | 0.0056 | 0.0056 | weak |
| 2.112 | 1 | V2 (Cr d 67% and Br p 30%) | C1 (Cr d 78% and Br p 18%) | 0.0323, 0.0054, 0.0009 | 0.0179 | 0.0030 | 0.0005 | weak |
| 2.122 | 1 | V2 (Cr d 67% and Br p 30%) | C2 (Cr d 78% and Br p 18%) | 0.0601, 0.0073, 0.0002 | 0.0335 | 0.0041 | 0.0001 | weak |
| 2.127 | 2 | V1 (Cr d 66%, Br p 17% and As p 13%) | C2 (Cr d 53%, As p 29% and Br p 11%) | 0.0393, 0.7866, 0.0002 | 0.0220 | 0.4392 | 0.0001 | allowed |
| 2.142 | 2 | V4 (Cr d 66% and Br p 24%) | C1 (Cr d 72% and As p 11%) | 0.0000, 0.4855, 0.0001 | 0.0000 | 0.2730 | 0.0001 | allowed |
| 2.200 | 1 | V1 (As p 67%, Cr d 18% and Br p 11%) | C3 (As p 61% and Cr d 30%) | 0.0001, 0.0181, 0.0001 | 0.0000 | 0.0105 | 0.0000 | weak |
| 2.218 | 2 | V2 (Cr d 76% and Br p 13%) | C2 (Cr d 53%, As p 29% and Br p 11%) | 1.2157, 0.0029, 0.0084 | 0.7078 | 0.0017 | 0.0049 | allowed |
| 2.320 | 1 | V3 (Cr d 71% and Br p 23%) | C1 (Cr d 78% and Br p 18%) | 0.0156, 0.0034, 0.0009 | 0.0095 | 0.0021 | 0.0005 | weak |

At (0, -0.5, 0):

| ΔE (eV) | Spin | From | To | r² along x, y, z (Å²) | f along x | f along y | f along z | Kind |
| --- | --- | --- | --- | --- | --- | --- | --- | --- |
| 1.632 | 1 | V1 (As p 76% and Cr d 11%) | C1 (As p 52% and Cr d 21%) | 0.1719, 0.0000, 0.0202 | 0.0736 | 0.0000 | 0.0086 | allowed |
| 1.702 | 2 | V1 (Cr d 62%, Br p 21% and As p 12%) | C1 (Cr d 67%, As p 18% and Br p 12%) | 2.6290, 0.0000, 0.4502 | 1.1743 | 0.0000 | 0.2011 | allowed |
| 1.831 | 2 | V2 (Cr d 74% and Br p 16%) | C1 (Cr d 67%, As p 18% and Br p 12%) | 0.0000, 0.1653, 0.0000 | 0.0000 | 0.0795 | 0.0000 | allowed |
| 1.837 | 2 | V1 (Cr d 62%, Br p 21% and As p 12%) | C2 (Cr d 53% and As p 30%) | 0.0000, 1.9045, 0.0000 | 0.0000 | 0.9182 | 0.0000 | allowed |
| 1.847 | 2 | V1 (Cr d 62%, Br p 21% and As p 12%) | C3 (As p 47%, Cr d 22% and As s 20%) | 0.0000, 0.0914, 0.0000 | 0.0000 | 0.0443 | 0.0000 | weak |
| 1.966 | 2 | V2 (Cr d 74% and Br p 16%) | C2 (Cr d 53% and As p 30%) | 2.8800, 0.0000, 0.0309 | 1.4865 | 0.0000 | 0.0160 | allowed |
| 1.976 | 2 | V2 (Cr d 74% and Br p 16%) | C3 (As p 47%, Cr d 22% and As s 20%) | 0.1420, 0.0000, 0.0015 | 0.0736 | 0.0000 | 0.0008 | allowed |
| 2.022 | 1 | V2 (Cr d 72% and Br p 25%) | C1 (As p 52% and Cr d 21%) | 0.0000, 0.0000, 0.0000 | 0.0000 | 0.0000 | 0.0000 | forbidden |
| 2.053 | 1 | V1 (As p 76% and Cr d 11%) | C2 (Cr d 74% and Br p 24%) | 0.0000, 0.0000, 0.0000 | 0.0000 | 0.0000 | 0.0000 | forbidden |
| 2.084 | 1 | V1 (As p 76% and Cr d 11%) | C3 (Cr d 73% and Br p 25%) | 0.0000, 0.0010, 0.0000 | 0.0000 | 0.0006 | 0.0000 | forbidden |
| 2.090 | 1 | V3 (Cr d 75% and Br p 21%) | C1 (As p 52% and Cr d 21%) | 0.0386, 0.0000, 0.2560 | 0.0212 | 0.0000 | 0.1404 | allowed |
| 2.325 | 2 | V3 (Cr d 70% and As p 21%) | C1 (Cr d 67%, As p 18% and Br p 12%) | 0.0000, 0.0000, 0.0000 | 0.0000 | 0.0000 | 0.0000 | forbidden |

At (-0.238, -0.381, -0.381):

| ΔE (eV) | Spin | From | To | r² along x, y, z (Å²) | f along x | f along y | f along z | Kind |
| --- | --- | --- | --- | --- | --- | --- | --- | --- |
| 1.321 | 2 | V1 (Cr d 77% and Br p 13%) | C1 (Cr d 77%) | 0.0000, 0.5151, 0.0000 | 0.0000 | 0.1786 | 0.0000 | allowed |
| 1.449 | 2 | V2 (Cr d 70% and As p 17%) | C1 (Cr d 77%) | 1.3515, 0.0000, 0.2955 | 0.5140 | 0.0000 | 0.1124 | allowed |
| 1.768 | 1 | V1 (As p 49%, Cr d 32% and Br p 16%) | C1 (As p 64% and Cr d 22%) | 0.0000, 0.3112, 0.0000 | 0.0000 | 0.1444 | 0.0000 | allowed |
| 1.908 | 1 | V1 (As p 49%, Cr d 32% and Br p 16%) | C2 (Cr d 82% and Br p 14%) | 0.0015, 0.0081, 0.0003 | 0.0008 | 0.0041 | 0.0001 | weak |
| 1.923 | 1 | V1 (As p 49%, Cr d 32% and Br p 16%) | C3 (Cr d 82% and Br p 14%) | 0.0241, 0.0005, 0.0058 | 0.0122 | 0.0002 | 0.0029 | weak |
| 1.972 | 1 | V2 (Cr d 58%, Br p 23% and As p 18%) | C1 (As p 64% and Cr d 22%) | 0.0000, 0.0025, 0.0000 | 0.0000 | 0.0013 | 0.0000 | weak |
| 2.025 | 2 | V3 (Cr d 68% and As p 20%) | C1 (Cr d 77%) | 0.1952, 0.0000, 0.0055 | 0.1037 | 0.0000 | 0.0029 | allowed |
| 2.112 | 1 | V2 (Cr d 58%, Br p 23% and As p 18%) | C2 (Cr d 82% and Br p 14%) | 0.0041, 0.0020, 0.0005 | 0.0022 | 0.0011 | 0.0003 | weak |
| 2.119 | 1 | V3 (Cr d 79% and Br p 19%) | C1 (As p 64% and Cr d 22%) | 0.0693, 0.0000, 0.1593 | 0.0386 | 0.0000 | 0.0886 | allowed |
| 2.126 | 1 | V2 (Cr d 58%, Br p 23% and As p 18%) | C3 (Cr d 82% and Br p 14%) | 0.0672, 0.0001, 0.0085 | 0.0375 | 0.0001 | 0.0047 | weak |
| 2.190 | 2 | V1 (Cr d 77% and Br p 13%) | C2 (As p 43% and Cr d 38%) | 0.6050, 0.0000, 0.0184 | 0.3477 | 0.0000 | 0.0106 | allowed |
| 2.259 | 1 | V3 (Cr d 79% and Br p 19%) | C2 (Cr d 82% and Br p 14%) | 0.0021, 0.0001, 0.0010 | 0.0012 | 0.0000 | 0.0006 | weak |

At Γ:

| ΔE (eV) | Spin | From | To | r² along x, y, z (Å²) | f along x | f along y | f along z | Kind |
| --- | --- | --- | --- | --- | --- | --- | --- | --- |
| 1.516 | 1 | V1 (As p 64%, Cr d 18% and Br p 15%) | C1 (As p 53% and Cr d 21%) | 0.2561, 0.0000, 0.0603 | 0.1019 | 0.0000 | 0.0240 | allowed |
| 1.689 | 2 | V1 (Cr d 61%, Br p 23% and As p 12%) | C1 (Cr d 67%, As p 19% and Br p 13%) | 2.7003, 0.0000, 0.4471 | 1.1968 | 0.0000 | 0.1982 | allowed |
| 1.802 | 2 | V1 (Cr d 61%, Br p 23% and As p 12%) | C2 (As p 46%, Cr d 21% and As s 21%) | 0.0000, 0.0002, 0.0000 | 0.0000 | 0.0001 | 0.0000 | forbidden |
| 1.812 | 1 | V2 (Cr d 63% and Br p 29%) | C1 (As p 53% and Cr d 21%) | 0.0801, 0.0000, 0.1741 | 0.0381 | 0.0000 | 0.0828 | allowed |
| 1.962 | 2 | V2 (Cr d 77% and Br p 14%) | C1 (Cr d 67%, As p 19% and Br p 13%) | 0.0000, 0.0211, 0.0000 | 0.0000 | 0.0109 | 0.0000 | weak |
| 1.980 | 2 | V1 (Cr d 61%, Br p 23% and As p 12%) | C3 (Cr d 52%, As p 29% and Br p 12%) | 0.0000, 0.8839, 0.0000 | 0.0000 | 0.4593 | 0.0000 | allowed |
| 1.994 | 1 | V1 (As p 64%, Cr d 18% and Br p 15%) | C2 (Cr d 74% and Br p 24%) | 0.0000, 0.0049, 0.0000 | 0.0000 | 0.0026 | 0.0000 | weak |
| 2.026 | 1 | V1 (As p 64%, Cr d 18% and Br p 15%) | C3 (Cr d 73% and Br p 25%) | 0.0000, 0.0001, 0.0000 | 0.0000 | 0.0000 | 0.0000 | forbidden |
| 2.069 | 1 | V3 (Cr d 77% and Br p 21%) | C1 (As p 53% and Cr d 21%) | 0.0000, 0.0000, 0.0000 | 0.0000 | 0.0000 | 0.0000 | forbidden |
| 2.075 | 2 | V2 (Cr d 77% and Br p 14%) | C2 (As p 46%, Cr d 21% and As s 21%) | 0.0001, 0.0000, 0.0000 | 0.0001 | 0.0000 | 0.0000 | forbidden |
| 2.253 | 2 | V2 (Cr d 77% and Br p 14%) | C3 (Cr d 52%, As p 29% and Br p 12%) | 1.1562, 0.0000, 0.0086 | 0.6837 | 0.0000 | 0.0051 | allowed |
| 2.291 | 1 | V2 (Cr d 63% and Br p 29%) | C2 (Cr d 74% and Br p 24%) | 0.0000, 0.0209, 0.0000 | 0.0000 | 0.0126 | 0.0000 | weak |

The lowest transition, at (0.125, 0, 0.5), goes from Cr d 66%, Br p 17% and As p 13% to Cr d 72% and As p 11%. It is allowed, with f = 0.731 along x.

#### The spectrum

These are rows of VASP's imaginary part, every 0.1 eV and then every 0.5, on the 8×3×2 mesh, from just under the gap, before any shift.

```
  frequency dependent IMAGINARY DIELECTRIC FUNCTION (independent particle, no local field effects) density-density
     E(ev)      X         Y         Z        XY        YZ        ZX
    1.000000    0.000000    0.000000    0.000000    0.000000    0.000000    0.000000
    1.100000    0.000000    0.000000    0.000000    0.000000    0.000000    0.000000
    1.200000    0.000000    0.000000    0.000000    0.000000    0.000000    0.000000
    1.300000    7.634069    2.623016    0.897580   -0.000000    0.000000   -2.520370
    1.400000    3.902022    0.764718    0.727565   -0.000000    0.000000   -1.646767
    1.500000    2.563055    0.388725    0.419840   -0.000000    0.000000   -1.007777
    1.600000    2.712017    0.335674    0.496853   -0.000000    0.000000   -0.932792
    1.700000    0.971422    0.236472    0.207352   -0.000000    0.000000   -0.276438
    1.800000    0.976582    1.331686    0.405536   -0.000000    0.000000   -0.149244
    1.900000    1.517478    0.829961    0.567927   -0.000000    0.000000   -0.027174
    2.000000    2.185630    1.094244    0.561304   -0.000000    0.000000   -0.062083
    2.100000    7.382034    1.517888    0.694776   -0.000000   -0.000000    0.200392
    2.200000    3.880892    1.477334    0.402213   -0.000000    0.000000   -0.308683
    2.300000    3.549951    2.232512    0.490689   -0.000000    0.000000   -0.866038
    2.400000    3.893231    1.307272    0.480902   -0.000000    0.000000   -0.372101
    2.500000    1.225078    6.516083    0.516218   -0.000000   -0.000000    0.107687
    2.600000    1.359888    1.203193    0.595059   -0.000000   -0.000000    0.155073
    2.700000    1.163837    1.118524    0.297336   -0.000000   -0.000000    0.059200
    2.800000    0.977521    2.322361    0.294721   -0.000000   -0.000000    0.047837
    2.900000    0.644550    5.760455    0.386694   -0.000000   -0.000000    0.143467
    3.000000    0.750705    5.147313    0.713626   -0.000000   -0.000000    0.294354
    3.100000    0.881271    4.975912    1.274798   -0.000000   -0.000000    0.432714
    3.200000    0.980298    5.683833    1.302752   -0.000000   -0.000000    0.383417
    3.300000    1.294790    4.775987    1.163927   -0.000000   -0.000000    0.345249
    3.400000    0.949694    5.047957    0.929584   -0.000000   -0.000000    0.020884
    3.500000    0.534987    2.402642    0.639846   -0.000000    0.000000   -0.007912
    3.600000    0.464828    1.375300    1.282622   -0.000000    0.000000   -0.201915
    3.700000    0.634365    2.359917    1.468298   -0.000000    0.000000   -0.235789
    3.800000    0.845740    2.756498    1.746546   -0.000000   -0.000000    0.353239
    3.900000    1.124050    2.427737    1.655153   -0.000000   -0.000000    0.479094
    4.000000    1.549940    2.781634    2.289587   -0.000000   -0.000000    0.540528
    4.100000    1.258636    3.236112    1.687779   -0.000000   -0.000000    0.600987
    4.200000    1.260123    2.696681    1.683087   -0.000000   -0.000000    0.594584
    4.300000    1.061619    3.466788    1.496490   -0.000000   -0.000000    0.427491
    4.400000    1.086077    4.594042    1.698153   -0.000000   -0.000000    0.360457
    4.500000    1.735040    4.898906    1.675632   -0.000000   -0.000000    0.453312
    4.600000    2.217427    4.054479    2.173939   -0.000000   -0.000000    0.391203
    4.700000    2.700655    3.781717    2.813092   -0.000000   -0.000000    0.619513
    4.800000    2.956539    3.616824    4.713968   -0.000000   -0.000000    0.742708
    4.900000    2.255942    2.720641    2.515122   -0.000000   -0.000000    0.303314
    5.000000    2.945047    2.586993    3.088830   -0.000000   -0.000000    0.687158
    5.100000    2.744149    2.597501    2.874125   -0.000000   -0.000000    0.474925
    5.200000    2.922772    2.527851    2.907567   -0.000000    0.000000    0.023011
    5.300000    2.673959    2.577470    2.091294   -0.000000    0.000000   -0.317817
    5.400000    2.569404    2.268535    1.921564   -0.000000    0.000000   -0.205013
    5.500000    2.980562    2.573735    2.065388   -0.000000    0.000000   -0.151958
    5.600000    3.765275    2.340190    2.811016   -0.000000   -0.000000    0.139981
    5.700000    5.165973    1.751428    3.687866   -0.000000   -0.000000    1.304942
    5.800000    3.586894    2.621181    2.917303   -0.000000   -0.000000    0.429561
    5.900000    4.183065    2.557101    2.893728   -0.000000   -0.000000    0.692940
    6.000000    3.844804    2.795439    2.924437   -0.000000   -0.000000    0.505002
    6.100000    3.972638    3.134373    2.893523   -0.000000   -0.000000    0.573446
    6.200000    3.326549    3.125831    2.880231   -0.000000    0.000000   -0.135459
    6.300000    4.099140    3.389435    3.179195   -0.000000    0.000000   -0.128569
    6.400000    4.152856    3.795538    3.947553   -0.000000   -0.000000    0.373775
    6.500000    3.966818    4.122498    3.783357   -0.000000    0.000000   -0.159386
    6.600000    3.780533    4.386772    3.942488   -0.000000    0.000000   -0.356774
    6.700000    3.422841    3.965748    3.578581   -0.000000    0.000000   -0.335460
    6.800000    3.725534    4.071438    4.032508   -0.000000    0.000000   -0.177062
    6.900000    3.851352    3.967596    4.033819   -0.000000    0.000000   -0.174188
    7.000000    3.598373    4.203049    4.066018   -0.000000    0.000000   -0.172508
    7.100000    3.545303    4.320691    4.021142   -0.000000    0.000000   -0.484238
    7.200000    3.684628    3.559680    3.788549   -0.000000    0.000000   -0.105829
    7.300000    4.027090    3.274836    3.879637   -0.000000    0.000000   -0.062768
    7.400000    3.697966    3.336729    3.857747   -0.000000    0.000000   -0.032757
    7.500000    3.392176    3.340218    4.061448   -0.000000    0.000000   -0.072703
    7.600000    3.833568    3.581151    4.465324   -0.000000    0.000000   -0.137147
    7.700000    4.304330    3.806503    4.200420   -0.000000    0.000000   -0.301366
    7.800000    5.006768    4.097930    5.041060   -0.000000    0.000000   -0.637608
    7.900000    4.732103    3.963248    4.923631   -0.000000    0.000000   -0.166342
    8.000000    4.763781    4.220126    4.844634   -0.000000    0.000000   -0.345995
    8.100000    4.542636    4.326942    4.428785   -0.000000    0.000000   -0.415200
    8.200000    4.843427    4.185182    4.648596   -0.000000    0.000000   -0.341687
    8.300000    4.767657    4.224597    4.898446   -0.000000    0.000000   -0.685798
    8.400000    4.685184    4.305569    5.225751   -0.000000    0.000000   -0.514710
    8.500000    4.604071    4.210699    5.050735   -0.000000    0.000000   -0.318002
    8.600000    5.163846    4.480080    5.400288   -0.000000    0.000000   -0.294753
    8.700000    5.076842    4.703179    5.371540   -0.000000   -0.000000    0.102430
    8.800000    4.905650    4.616741    5.078414   -0.000000    0.000000    0.031172
    8.900000    5.055836    4.641368    5.075788   -0.000000    0.000000    0.099826
    9.000000    5.267590    4.970359    5.027257   -0.000000    0.000000    0.059210
    9.100000    5.205492    4.967300    4.972187   -0.000000   -0.000000    0.133494
    9.200000    4.734444    4.760530    5.086095   -0.000000    0.000000    0.030685
    9.300000    4.674839    4.995662    4.812448   -0.000000   -0.000000    0.205063
    9.400000    4.476181    4.812348    4.783981   -0.000000    0.000000   -0.017626
    9.500000    4.343730    4.991515    4.945285   -0.000000    0.000000   -0.253944
    9.600000    4.431404    5.404557    4.867237   -0.000000    0.000000   -0.296722
    9.700000    3.792686    5.206281    4.588455   -0.000000    0.000000   -0.420629
    9.800000    3.746537    5.189062    4.604292   -0.000000    0.000000   -0.410834
    9.900000    3.905159    5.285808    4.836734   -0.000000    0.000000   -0.663557
   10.000000    4.009678    5.337747    4.689538   -0.000000    0.000000   -0.563485
   10.100000    4.013050    5.143431    4.617299   -0.000000    0.000000   -0.552070
   10.200000    3.829629    4.838811    4.309988   -0.000000    0.000000   -0.392915
   10.300000    4.003522    4.329996    4.437471   -0.000000    0.000000   -0.312048
   10.400000    4.048726    4.184622    4.259207   -0.000000    0.000000   -0.337754
   10.500000    4.091504    4.289643    4.369324   -0.000000    0.000000   -0.415450
   10.600000    3.878669    4.405874    4.217639   -0.000000    0.000000   -0.297885
   10.700000    3.835260    4.515976    4.314720   -0.000000    0.000000   -0.299842
   10.800000    3.984173    4.238914    4.366775   -0.000000    0.000000   -0.209692
   10.900000    3.953663    4.223191    4.231541   -0.000000    0.000000   -0.012912
   11.000000    3.892532    4.105134    4.012524   -0.000000    0.000000    0.009241
   11.100000    3.856968    3.885084    3.890440   -0.000000    0.000000   -0.139712
   11.200000    4.061081    3.651515    3.884923   -0.000000    0.000000   -0.392336
   11.500000    3.373183    3.355111    3.410383   -0.000000    0.000000   -0.201975
   12.000000    3.034274    3.190474    3.172464   -0.000000    0.000000   -0.060316
   12.500000    2.758650    2.494114    2.548523   -0.000000    0.000000   -0.088097
   13.000000    2.030704    1.991158    2.006019   -0.000000   -0.000000    0.054904
   13.500000    1.832426    1.689533    1.750223   -0.000000   -0.000000    0.096140
   14.000000    1.606888    1.406181    1.446229   -0.000000   -0.000000    0.034962
   14.500000    1.097250    1.464373    1.145537   -0.000000   -0.000000    0.062383
   15.000000    1.018642    1.007512    0.984778   -0.000000   -0.000000    0.027108
   15.500000    0.927228    0.834605    0.878753   -0.000000   -0.000000    0.053950
   16.000000    0.874346    0.768795    0.835319   -0.000000   -0.000000    0.040133
   16.500000    0.772841    0.722754    0.772044   -0.000000   -0.000000    0.043520
   17.000000    0.741017    0.666120    0.705827   -0.000000   -0.000000    0.021124
   17.500000    0.714698    0.597458    0.679155   -0.000000   -0.000000    0.034703
   18.000000    0.694964    0.593912    0.657920   -0.000000   -0.000000    0.042067
   18.500000    0.641990    0.560989    0.605230   -0.000000   -0.000000    0.036435
   19.000000    0.621934    0.514963    0.562844   -0.000000   -0.000000    0.056748
   19.500000    0.562865    0.441023    0.532603   -0.000000   -0.000000    0.051461
   20.000000    0.538928    0.426498    0.501515   -0.000000   -0.000000    0.041277
   20.500000    0.488611    0.389496    0.460204   -0.000000   -0.000000    0.031916
   21.000000    0.412395    0.358685    0.412972   -0.000000   -0.000000    0.039865
   21.500000    0.378460    0.358583    0.400203   -0.000000   -0.000000    0.024578
   22.000000    0.337896    0.311014    0.338248   -0.000000   -0.000000    0.034162
   22.500000    0.302190    0.303934    0.283127   -0.000000   -0.000000    0.005223
   23.000000    0.252468    0.260795    0.256073   -0.000000   -0.000000    0.007240
```

Every transition under 30 eV was moved up by the 0.396 eV that brings the gap to HSE06's, with its dipole kept, and ε₁ was found again. That takes the mean static permittivity from 5.26 to 4.92, with principal values from 4.23 to 5.27.

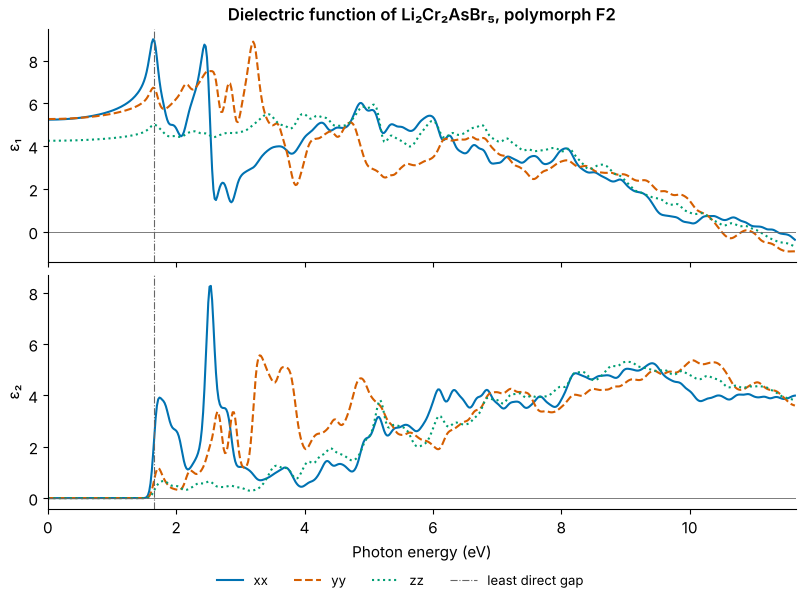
The real (top) and imaginary (bottom) diagonal parts of the dielectric tensor from independent transitions in r²SCAN+rVV10+U, moved up by 0.40 eV to HSE06's gap, smoothed by 0.05 eV.

The table gives the tensor that results, in the axes above, each value as a mean over 0.02 eV. The complex index is n + ik = √ε, the absorption coefficient is α = 4πk/λ, and the reflectance face on is |(√ε − 1)/(√ε + 1)|². In the table n, k and α are those of the mean of the tensor's diagonal, and R is the mean over its three principal polarisations.

| Energy (eV) | ε₁ xx | ε₁ yy | ε₁ zz | ε₁ xz | ε₂ xx | ε₂ yy | ε₂ zz | ε₂ xz | n | k | α (1/µm) | R (%) |
| --- | --- | --- | --- | --- | --- | --- | --- | --- | --- | --- | --- | --- |
| 0.0 | 5.24 | 5.27 | 4.25 | -0.16 | 0.00 | 0.00 | 0.00 | 0.00 | 2.218 | 0.000 | 0.00 | 14.3 |
| 0.5 | 5.32 | 5.32 | 4.28 | -0.17 | 0.00 | 0.00 | 0.00 | 0.00 | 2.230 | 0.000 | 0.00 | 14.5 |
| 0.7 | 5.41 | 5.38 | 4.31 | -0.19 | 0.00 | 0.00 | 0.00 | 0.00 | 2.243 | 0.000 | 0.00 | 14.6 |
| 0.8 | 5.48 | 5.42 | 4.32 | -0.21 | 0.00 | 0.00 | 0.00 | 0.00 | 2.252 | 0.000 | 0.00 | 14.8 |
| 0.9 | 5.56 | 5.46 | 4.35 | -0.22 | 0.00 | 0.00 | 0.00 | 0.00 | 2.263 | 0.000 | 0.00 | 14.9 |
| 1.0 | 5.65 | 5.51 | 4.37 | -0.24 | 0.00 | 0.00 | 0.00 | 0.00 | 2.276 | 0.000 | 0.00 | 15.1 |
| 1.1 | 5.78 | 5.58 | 4.40 | -0.27 | 0.00 | 0.00 | 0.00 | 0.00 | 2.292 | 0.000 | 0.00 | 15.3 |
| 1.2 | 5.93 | 5.66 | 4.44 | -0.31 | 0.00 | 0.00 | 0.00 | 0.00 | 2.312 | 0.000 | 0.00 | 15.6 |
| 1.3 | 6.15 | 5.75 | 4.49 | -0.36 | 0.00 | 0.00 | 0.00 | 0.00 | 2.338 | 0.000 | 0.00 | 15.9 |
| 1.4 | 6.46 | 5.88 | 4.56 | -0.45 | 0.00 | 0.00 | 0.00 | 0.00 | 2.373 | 0.000 | 0.00 | 16.4 |
| 1.5 | 6.97 | 6.07 | 4.65 | -0.61 | 0.00 | 0.00 | 0.00 | 0.00 | 2.428 | 0.000 | 0.00 | 17.1 |
| 1.6 | 8.17 | 6.45 | 4.85 | -1.00 | 0.00 | 0.00 | 0.00 | 0.00 | 2.548 | 0.000 | 0.00 | 18.6 |
| 1.7 | 7.12 | 6.47 | 4.80 | -0.66 | 6.79 | 2.39 | 0.80 | -2.24 | 2.560 | 0.650 | 11.19 | 22.0 |
| 1.8 | 6.29 | 5.72 | 4.68 | -0.25 | 3.94 | 0.75 | 0.73 | -1.66 | 2.389 | 0.378 | 6.90 | 18.5 |
| 1.9 | 4.92 | 5.89 | 4.44 | 0.52 | 2.57 | 0.39 | 0.42 | -1.00 | 2.269 | 0.248 | 4.78 | 16.4 |
| 2.0 | 4.97 | 6.19 | 4.48 | 0.54 | 2.71 | 0.33 | 0.50 | -0.93 | 2.298 | 0.257 | 5.21 | 16.8 |
| 2.1 | 3.87 | 6.63 | 4.34 | 1.10 | 1.28 | 0.24 | 0.26 | -0.40 | 2.228 | 0.133 | 2.83 | 14.7 |
| 2.2 | 5.73 | 6.77 | 4.65 | 0.64 | 1.02 | 1.35 | 0.41 | -0.15 | 2.399 | 0.193 | 4.31 | 17.0 |
| 2.3 | 6.54 | 6.69 | 4.78 | 0.59 | 1.52 | 0.84 | 0.57 | -0.03 | 2.458 | 0.199 | 4.64 | 17.9 |
| 2.4 | 7.95 | 7.15 | 4.50 | 0.33 | 2.20 | 1.10 | 0.54 | -0.08 | 2.568 | 0.249 | 6.06 | 19.3 |
| 2.5 | 10.34 | 7.99 | 4.61 | 0.42 | 8.41 | 1.75 | 0.71 | 0.19 | 2.838 | 0.638 | 16.18 | 24.1 |
| 2.6 | 1.03 | 8.65 | 4.38 | -0.22 | 3.87 | 2.02 | 0.40 | -0.32 | 2.216 | 0.473 | 12.47 | 19.9 |
| 2.7 | 2.34 | 4.24 | 4.52 | 0.26 | 3.54 | 2.27 | 0.48 | -0.85 | 1.994 | 0.526 | 14.39 | 15.9 |
| 2.8 | 1.93 | 7.20 | 4.64 | 0.82 | 3.86 | 1.40 | 0.46 | -0.36 | 2.187 | 0.436 | 12.38 | 18.7 |
| 2.9 | 1.64 | 5.96 | 4.55 | 0.53 | 1.20 | 6.06 | 0.48 | 0.08 | 2.104 | 0.613 | 18.01 | 15.5 |
| 3.0 | 2.66 | 5.72 | 4.67 | 0.48 | 1.33 | 1.18 | 0.52 | 0.14 | 2.100 | 0.240 | 7.31 | 13.1 |
| 3.1 | 2.84 | 7.06 | 4.73 | 0.37 | 1.16 | 1.12 | 0.29 | 0.06 | 2.216 | 0.194 | 6.08 | 14.3 |
| 3.2 | 2.93 | 10.34 | 5.00 | 0.48 | 0.95 | 2.85 | 0.30 | 0.06 | 2.483 | 0.276 | 8.94 | 17.1 |
| 3.3 | 3.44 | 6.52 | 5.25 | 0.45 | 0.65 | 5.74 | 0.39 | 0.15 | 2.304 | 0.491 | 16.41 | 17.4 |
| 3.4 | 3.73 | 5.22 | 5.47 | 0.47 | 0.75 | 5.11 | 0.72 | 0.30 | 2.246 | 0.489 | 16.84 | 17.2 |
| 3.5 | 3.95 | 4.71 | 5.35 | 0.31 | 0.88 | 4.81 | 1.30 | 0.43 | 2.224 | 0.524 | 18.57 | 17.2 |
| 3.6 | 3.98 | 5.68 | 4.97 | 0.08 | 0.99 | 5.58 | 1.29 | 0.38 | 2.282 | 0.574 | 20.94 | 17.9 |
| 3.7 | 3.87 | 4.01 | 5.07 | 0.03 | 1.26 | 4.83 | 1.18 | 0.35 | 2.152 | 0.563 | 21.11 | 16.9 |
| 3.8 | 3.53 | 2.52 | 4.70 | -0.20 | 0.95 | 4.96 | 0.90 | 0.03 | 1.978 | 0.573 | 22.08 | 16.1 |
| 3.9 | 3.88 | 2.13 | 5.29 | 0.14 | 0.49 | 2.41 | 0.63 | -0.02 | 1.964 | 0.299 | 11.81 | 13.1 |
| 4.0 | 4.46 | 3.09 | 5.54 | 0.08 | 0.47 | 1.44 | 1.31 | -0.20 | 2.104 | 0.256 | 10.37 | 13.3 |
| 4.1 | 4.59 | 4.32 | 5.05 | 0.58 | 0.65 | 2.37 | 1.45 | -0.23 | 2.184 | 0.341 | 14.16 | 15.1 |
| 4.2 | 5.06 | 4.32 | 5.66 | 0.78 | 0.85 | 2.72 | 1.75 | 0.34 | 2.273 | 0.391 | 16.63 | 16.6 |
| 4.3 | 5.28 | 4.65 | 5.33 | 0.57 | 1.27 | 2.52 | 1.69 | 0.46 | 2.290 | 0.399 | 17.40 | 16.7 |
| 4.4 | 4.49 | 4.84 | 5.19 | 0.27 | 1.45 | 2.80 | 2.27 | 0.59 | 2.252 | 0.483 | 21.53 | 16.7 |
| 4.5 | 4.94 | 4.16 | 4.98 | 0.17 | 1.33 | 3.20 | 1.73 | 0.65 | 2.217 | 0.470 | 21.45 | 16.6 |
| 4.6 | 4.85 | 4.77 | 4.98 | 0.02 | 1.29 | 2.72 | 1.68 | 0.62 | 2.247 | 0.421 | 19.63 | 16.4 |
| 4.7 | 4.94 | 5.05 | 4.99 | -0.20 | 1.04 | 3.44 | 1.48 | 0.40 | 2.277 | 0.437 | 20.79 | 17.0 |
| 4.8 | 5.72 | 4.83 | 5.44 | 0.04 | 1.09 | 4.59 | 1.62 | 0.35 | 2.365 | 0.514 | 25.03 | 19.2 |
| 4.9 | 6.46 | 3.78 | 6.05 | -0.20 | 2.16 | 4.83 | 1.83 | 0.33 | 2.409 | 0.610 | 30.32 | 20.9 |
| 5.0 | 5.59 | 2.92 | 5.58 | 0.26 | 2.22 | 4.02 | 2.18 | 0.43 | 2.255 | 0.622 | 31.52 | 19.0 |
| 5.1 | 5.89 | 2.85 | 6.06 | -0.01 | 2.78 | 3.74 | 2.86 | 0.64 | 2.321 | 0.673 | 34.80 | 20.0 |
| 5.2 | 4.28 | 2.62 | 4.02 | -0.88 | 2.90 | 3.60 | 4.57 | 0.62 | 2.101 | 0.878 | 46.27 | 19.7 |
| 5.3 | 4.90 | 2.64 | 4.49 | -0.05 | 2.29 | 2.74 | 2.50 | 0.29 | 2.090 | 0.600 | 32.23 | 16.1 |
| 5.4 | 4.96 | 2.40 | 4.33 | -0.40 | 2.94 | 2.60 | 3.07 | 0.67 | 2.090 | 0.686 | 37.55 | 17.0 |
| 5.5 | 5.00 | 2.99 | 4.28 | -0.60 | 2.77 | 2.56 | 2.87 | 0.46 | 2.122 | 0.645 | 35.93 | 16.7 |
| 5.6 | 4.74 | 3.34 | 4.00 | -0.78 | 2.91 | 2.57 | 2.86 | 0.01 | 2.112 | 0.658 | 37.35 | 16.6 |
| 5.7 | 4.66 | 3.07 | 4.00 | -0.38 | 2.65 | 2.54 | 2.06 | -0.32 | 2.062 | 0.586 | 33.85 | 15.2 |
| 5.8 | 5.23 | 3.14 | 4.61 | 0.05 | 2.61 | 2.26 | 1.94 | -0.20 | 2.147 | 0.530 | 31.13 | 15.7 |
| 5.9 | 5.42 | 3.33 | 4.91 | 0.25 | 3.00 | 2.41 | 2.06 | -0.11 | 2.207 | 0.564 | 33.73 | 16.8 |
| 6.0 | 5.38 | 3.43 | 5.19 | 0.37 | 3.70 | 2.16 | 2.70 | 0.22 | 2.251 | 0.633 | 38.50 | 17.7 |
| 6.1 | 4.37 | 3.91 | 4.66 | -0.20 | 4.91 | 1.75 | 3.58 | 1.14 | 2.215 | 0.771 | 47.66 | 19.0 |
| 6.2 | 4.27 | 4.42 | 4.26 | -0.12 | 3.54 | 2.59 | 2.83 | 0.50 | 2.187 | 0.682 | 42.88 | 17.7 |
| 6.3 | 4.73 | 4.25 | 4.78 | -0.30 | 4.35 | 2.59 | 2.92 | 0.76 | 2.262 | 0.727 | 46.40 | 19.1 |
| 6.4 | 3.89 | 4.31 | 4.50 | -0.67 | 3.89 | 2.79 | 2.88 | 0.48 | 2.183 | 0.729 | 47.31 | 18.5 |
| 6.5 | 3.60 | 4.26 | 4.65 | -0.99 | 3.89 | 3.08 | 2.89 | 0.50 | 2.177 | 0.755 | 49.72 | 18.9 |
| 6.6 | 4.02 | 4.62 | 4.87 | -0.58 | 3.35 | 3.17 | 2.89 | -0.12 | 2.236 | 0.702 | 46.98 | 18.5 |
| 6.7 | 3.89 | 4.21 | 4.85 | -0.77 | 4.12 | 3.41 | 3.19 | -0.14 | 2.226 | 0.802 | 54.45 | 19.6 |
| 6.8 | 4.15 | 4.44 | 5.16 | -0.35 | 4.22 | 3.77 | 3.97 | 0.37 | 2.309 | 0.864 | 59.55 | 21.1 |
| 6.9 | 3.07 | 3.90 | 4.40 | -0.77 | 3.96 | 4.11 | 3.81 | -0.18 | 2.152 | 0.920 | 64.32 | 20.4 |
| 7.0 | 3.32 | 3.69 | 4.32 | -0.65 | 3.78 | 4.25 | 3.95 | -0.38 | 2.153 | 0.927 | 65.78 | 20.3 |
| 7.1 | 3.32 | 3.57 | 4.27 | -0.31 | 3.38 | 3.98 | 3.55 | -0.32 | 2.113 | 0.861 | 61.95 | 19.0 |
| 7.2 | 3.43 | 3.46 | 4.26 | -0.21 | 3.77 | 4.20 | 4.08 | -0.18 | 2.144 | 0.937 | 68.35 | 20.3 |
| 7.3 | 3.40 | 3.11 | 4.10 | -0.33 | 3.83 | 3.99 | 4.03 | -0.18 | 2.103 | 0.939 | 69.48 | 20.0 |
| 7.4 | 3.04 | 2.85 | 3.52 | -0.40 | 3.55 | 4.17 | 4.02 | -0.18 | 2.019 | 0.969 | 72.66 | 19.7 |
| 7.5 | 3.54 | 2.58 | 3.95 | -0.27 | 3.56 | 4.26 | 4.02 | -0.47 | 2.066 | 0.955 | 72.58 | 20.0 |
| 7.6 | 3.62 | 2.44 | 3.75 | 0.03 | 3.72 | 3.53 | 3.80 | -0.10 | 2.024 | 0.910 | 70.07 | 19.0 |
| 7.7 | 3.09 | 2.83 | 3.80 | -0.25 | 4.00 | 3.28 | 3.89 | -0.07 | 2.021 | 0.921 | 71.89 | 19.0 |
| 7.8 | 3.17 | 2.81 | 3.85 | -0.28 | 3.72 | 3.32 | 3.89 | -0.04 | 2.022 | 0.901 | 71.22 | 18.7 |
| 7.9 | 3.37 | 3.09 | 3.93 | -0.37 | 3.42 | 3.35 | 4.13 | -0.09 | 2.059 | 0.882 | 70.65 | 18.7 |
| 8.0 | 3.88 | 3.30 | 3.72 | -0.49 | 3.88 | 3.60 | 4.48 | -0.14 | 2.125 | 0.938 | 76.03 | 20.1 |
| 8.1 | 4.00 | 3.40 | 3.97 | -0.49 | 4.35 | 3.82 | 4.24 | -0.30 | 2.168 | 0.954 | 78.33 | 20.8 |
| 8.2 | 3.33 | 3.12 | 3.48 | -0.14 | 4.99 | 4.09 | 5.00 | -0.61 | 2.127 | 1.103 | 91.66 | 22.5 |
| 8.3 | 2.95 | 2.96 | 3.31 | -0.13 | 4.75 | 3.96 | 4.93 | -0.17 | 2.068 | 1.099 | 92.43 | 22.1 |
| 8.4 | 2.72 | 3.07 | 2.84 | -0.34 | 4.73 | 4.19 | 4.82 | -0.34 | 2.036 | 1.125 | 95.78 | 22.3 |
| 8.5 | 2.80 | 2.81 | 2.96 | -0.19 | 4.55 | 4.31 | 4.45 | -0.41 | 2.017 | 1.100 | 94.75 | 21.7 |
| 8.6 | 2.56 | 2.74 | 3.10 | -0.36 | 4.79 | 4.17 | 4.65 | -0.39 | 2.016 | 1.125 | 98.09 | 22.2 |
| 8.7 | 2.52 | 2.70 | 3.11 | -0.02 | 4.78 | 4.22 | 4.93 | -0.68 | 2.023 | 1.148 | 101.21 | 22.5 |
| 8.8 | 2.33 | 2.85 | 2.70 | 0.32 | 4.73 | 4.34 | 5.22 | -0.47 | 2.009 | 1.186 | 105.80 | 23.2 |
| 8.9 | 2.54 | 2.69 | 2.71 | 0.16 | 4.64 | 4.24 | 5.09 | -0.33 | 2.001 | 1.164 | 104.98 | 22.7 |
| 9.0 | 2.20 | 2.70 | 2.33 | 0.42 | 5.15 | 4.48 | 5.38 | -0.27 | 1.995 | 1.254 | 114.34 | 24.4 |
| 9.1 | 1.98 | 2.48 | 2.17 | 0.26 | 5.07 | 4.69 | 5.39 | 0.09 | 1.965 | 1.285 | 118.55 | 24.8 |
| 9.2 | 1.85 | 2.36 | 1.92 | 0.12 | 4.91 | 4.61 | 5.08 | 0.04 | 1.913 | 1.272 | 118.62 | 24.3 |
| 9.3 | 1.78 | 2.46 | 1.73 | 0.00 | 5.08 | 4.66 | 5.08 | 0.09 | 1.912 | 1.291 | 121.73 | 24.7 |
| 9.4 | 1.44 | 2.21 | 1.60 | 0.00 | 5.27 | 4.96 | 5.03 | 0.08 | 1.888 | 1.347 | 128.29 | 25.7 |
| 9.5 | 0.91 | 1.87 | 1.57 | -0.17 | 5.18 | 4.96 | 4.96 | 0.14 | 1.829 | 1.376 | 132.51 | 26.2 |
| 9.6 | 0.78 | 1.99 | 1.49 | -0.18 | 4.76 | 4.79 | 5.10 | 0.03 | 1.803 | 1.354 | 131.72 | 25.8 |
| 9.7 | 0.72 | 1.75 | 1.22 | -0.30 | 4.66 | 4.97 | 4.81 | 0.19 | 1.761 | 1.367 | 134.41 | 26.0 |
| 9.8 | 0.72 | 1.71 | 1.37 | -0.58 | 4.48 | 4.80 | 4.78 | -0.04 | 1.750 | 1.340 | 133.08 | 25.5 |
| 9.9 | 0.40 | 1.74 | 0.99 | -0.27 | 4.35 | 5.07 | 4.95 | -0.26 | 1.725 | 1.389 | 139.39 | 26.6 |
| 10.0 | 0.47 | 1.51 | 0.91 | -0.37 | 4.33 | 5.38 | 4.85 | -0.31 | 1.719 | 1.412 | 143.09 | 27.0 |
| 10.1 | 0.38 | 0.94 | 0.79 | -0.33 | 3.82 | 5.25 | 4.60 | -0.42 | 1.630 | 1.398 | 143.11 | 26.7 |
| 10.2 | 0.72 | 0.86 | 0.88 | -0.29 | 3.75 | 5.19 | 4.61 | -0.42 | 1.645 | 1.372 | 141.85 | 25.8 |
| 10.3 | 0.69 | 0.73 | 0.58 | -0.18 | 3.91 | 5.29 | 4.83 | -0.66 | 1.642 | 1.424 | 148.68 | 26.9 |
| 10.4 | 0.76 | 0.42 | 0.53 | 0.00 | 4.00 | 5.33 | 4.69 | -0.57 | 1.625 | 1.438 | 151.61 | 27.2 |
| 10.5 | 0.58 | -0.01 | 0.31 | 0.12 | 4.01 | 5.15 | 4.62 | -0.55 | 1.566 | 1.468 | 156.22 | 28.1 |
| 10.6 | 0.57 | -0.32 | 0.38 | 0.07 | 3.81 | 4.79 | 4.28 | -0.39 | 1.501 | 1.430 | 153.65 | 27.5 |
| 10.7 | 0.74 | -0.27 | 0.40 | 0.12 | 4.01 | 4.31 | 4.44 | -0.32 | 1.509 | 1.409 | 152.78 | 27.2 |
| 10.8 | 0.46 | -0.02 | 0.19 | 0.10 | 4.04 | 4.19 | 4.25 | -0.35 | 1.479 | 1.406 | 153.93 | 27.1 |
| 10.9 | 0.46 | 0.12 | 0.32 | 0.17 | 4.11 | 4.32 | 4.39 | -0.42 | 1.513 | 1.411 | 155.85 | 27.1 |
| 11.0 | 0.25 | -0.03 | 0.16 | 0.26 | 3.89 | 4.41 | 4.25 | -0.29 | 1.468 | 1.425 | 158.86 | 27.6 |
| 11.1 | 0.26 | -0.46 | -0.07 | 0.24 | 3.86 | 4.50 | 4.32 | -0.30 | 1.438 | 1.470 | 165.38 | 28.9 |
| 11.2 | 0.02 | -0.51 | -0.22 | 0.31 | 3.98 | 4.25 | 4.39 | -0.21 | 1.409 | 1.492 | 169.34 | 29.8 |
| 11.3 | 0.15 | -0.56 | -0.35 | 0.23 | 3.95 | 4.22 | 4.21 | -0.01 | 1.393 | 1.482 | 169.69 | 29.7 |
| 11.4 | -0.15 | -0.85 | -0.55 | 0.12 | 3.89 | 4.10 | 4.01 | 0.01 | 1.326 | 1.508 | 174.27 | 31.0 |
| 11.5 | -0.10 | -0.92 | -0.48 | -0.16 | 3.86 | 3.87 | 3.90 | -0.16 | 1.305 | 1.484 | 173.01 | 30.7 |
| 11.6 | -0.24 | -0.90 | -0.65 | 0.05 | 4.06 | 3.65 | 3.89 | -0.40 | 1.288 | 1.501 | 176.50 | 31.3 |
| 12.0 | -0.48 | -0.87 | -0.58 | 0.17 | 3.43 | 3.33 | 3.48 | -0.26 | 1.190 | 1.434 | 174.46 | 30.5 |
| 12.5 | -0.92 | -1.09 | -1.21 | 0.23 | 2.89 | 2.97 | 2.99 | -0.11 | 1.016 | 1.452 | 183.92 | 34.1 |
| 13.0 | -1.01 | -1.13 | -0.99 | 0.27 | 2.49 | 2.56 | 2.41 | 0.02 | 0.910 | 1.367 | 180.16 | 34.1 |
| 13.5 | -0.88 | -1.15 | -0.95 | 0.23 | 2.03 | 2.06 | 2.08 | 0.05 | 0.804 | 1.281 | 175.28 | 34.4 |
| 14.0 | -0.91 | -0.98 | -0.93 | 0.14 | 1.78 | 1.65 | 1.86 | 0.14 | 0.727 | 1.213 | 172.12 | 34.9 |
| 14.5 | -1.02 | -0.90 | -0.98 | 0.13 | 1.43 | 1.47 | 1.46 | 0.07 | 0.623 | 1.164 | 171.07 | 37.6 |
| 15.0 | -0.67 | -0.85 | -0.73 | 0.05 | 1.07 | 1.10 | 1.12 | 0.05 | 0.538 | 1.019 | 154.89 | 36.8 |
| 15.5 | -0.49 | -0.65 | -0.57 | 0.07 | 1.00 | 0.98 | 0.98 | 0.05 | 0.534 | 0.924 | 145.15 | 33.5 |
| 16.0 | -0.38 | -0.48 | -0.41 | 0.05 | 0.91 | 0.85 | 0.88 | 0.05 | 0.526 | 0.836 | 135.54 | 30.6 |
| 16.5 | -0.30 | -0.38 | -0.27 | 0.05 | 0.84 | 0.75 | 0.85 | 0.05 | 0.526 | 0.771 | 128.91 | 28.3 |
| 17.0 | -0.15 | -0.25 | -0.20 | 0.04 | 0.76 | 0.73 | 0.77 | 0.03 | 0.538 | 0.699 | 120.43 | 24.7 |
| 17.5 | -0.09 | -0.19 | -0.11 | 0.02 | 0.74 | 0.64 | 0.71 | 0.02 | 0.537 | 0.648 | 114.85 | 23.0 |
| 18.0 | -0.02 | -0.10 | -0.06 | 0.03 | 0.71 | 0.59 | 0.67 | 0.03 | 0.548 | 0.601 | 109.61 | 20.7 |
| 18.5 | -0.04 | -0.07 | -0.05 | 0.03 | 0.68 | 0.58 | 0.64 | 0.04 | 0.540 | 0.586 | 109.85 | 20.6 |
| 19.0 | 0.01 | -0.03 | 0.00 | 0.04 | 0.63 | 0.54 | 0.59 | 0.04 | 0.538 | 0.544 | 104.71 | 19.3 |
| 19.5 | 0.03 | -0.01 | 0.04 | 0.02 | 0.62 | 0.50 | 0.56 | 0.06 | 0.540 | 0.521 | 102.88 | 18.5 |
| 20.0 | 0.07 | 0.05 | 0.07 | 0.00 | 0.56 | 0.44 | 0.53 | 0.05 | 0.536 | 0.475 | 96.36 | 17.2 |
| 20.5 | 0.06 | 0.09 | 0.07 | -0.01 | 0.54 | 0.41 | 0.50 | 0.04 | 0.531 | 0.456 | 94.78 | 16.8 |
| 21.0 | 0.06 | 0.12 | 0.10 | 0.00 | 0.47 | 0.38 | 0.45 | 0.03 | 0.517 | 0.418 | 88.94 | 16.4 |
| 21.5 | 0.10 | 0.17 | 0.13 | -0.01 | 0.42 | 0.36 | 0.40 | 0.04 | 0.523 | 0.374 | 81.60 | 14.9 |
| 22.0 | 0.13 | 0.19 | 0.13 | -0.01 | 0.36 | 0.35 | 0.38 | 0.03 | 0.521 | 0.349 | 77.93 | 14.5 |
| 22.5 | 0.16 | 0.22 | 0.16 | -0.03 | 0.33 | 0.33 | 0.33 | 0.02 | 0.528 | 0.313 | 71.27 | 13.2 |
| 23.0 | 0.19 | 0.22 | 0.20 | -0.01 | 0.28 | 0.29 | 0.27 | 0.01 | 0.523 | 0.269 | 62.75 | 12.6 |
| 23.5 | 0.23 | 0.25 | 0.23 | 0.00 | 0.25 | 0.27 | 0.25 | 0.01 | 0.543 | 0.235 | 55.96 | 10.9 |

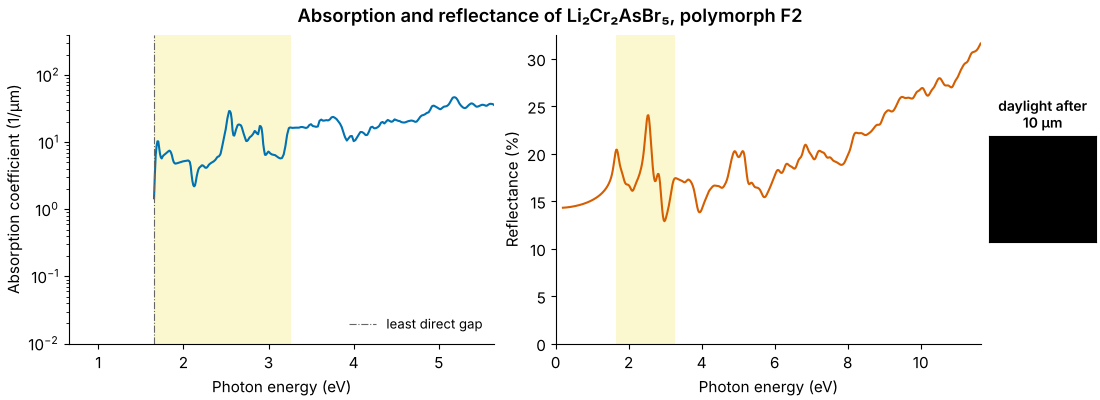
The absorption coefficient of the mean permittivity (left), and the reflectance face on as a mean over polarisations, smoothed by 0.05 eV (middle), moved up by 0.40 eV to HSE06's gap. Yellow marks the visible range. The square is the colour of daylight after 10 µm of the crystal, with no loss to reflection.

Daylight that has passed 10 µm of the crystal has the CIELAB coordinates L* 0, a* 0, b* 0, which is black. With no shift it has L* 0, a* 0, b* 0, which is black. Daylight and the eye are the CIE's standards, D65 and the observer of 1931.

These are the most prominent peaks of the mean ε₂ between bands below 12 eV, after smoothing by 0.1 eV. The shares are those of the transitions within 0.25 eV of each, by the shells on which they start and end.

| Energy (eV) | ε₂ | Largest shares |
| --- | --- | --- |
| 1.80 | 1.57 | Cr d → Cr d 50%, Br p → Cr d 11% and As p → Cr d 8% |
| 2.56 | 2.93 | Cr d → Cr d 39% and Cr d → As p 21% |
| 3.66 | 2.37 | Cr d → As p 24%, Cr d → Cr d 21% and As p → As p 15% |
| 5.14 | 3.23 | Br p → Cr d 31%, Cr d → Cr d 13% and Br p → As p 13% |
| 9.40 | 5.01 | Br p → Cr d 20%, Br p → Br d 14% and Br p → Br p 10% |

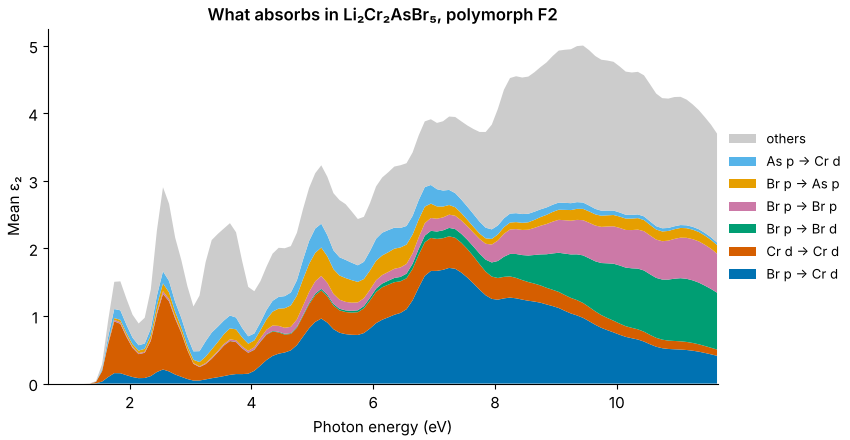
The mean ε₂, moved up by 0.40 eV to HSE06's gap, smoothed by 0.1 eV and split by the shells on which its transitions start and end. The shares are those at the coarser mesh's points, by the states' weights in the atoms' spheres.

#### Energy loss and films

A fast electron loses energy in proportion to −Im(1/ε), which peaks at a plasmon, where ε₁ passes through zero. A peak at which ε₁ stays far from zero comes from transitions between bands, and the main plasmon can lie above the range shown. Local fields, which are left out, move such peaks, and transitions above 30 eV count here only by their static part. The curve is highest near the end of its range, and isn't reliable there, since local fields can damp such a rise strongly and the calculated bands are running out.

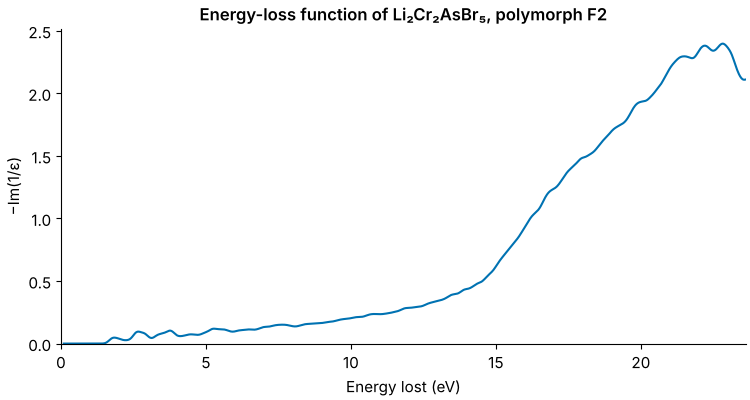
The loss function of the mean permittivity, as fast electrons would see it at small angles, moved up by 0.40 eV to HSE06's gap, smoothed by 0.1 eV.

| Peak (eV) | −Im(1/ε) | ε₁ there | ε₂ there |
| --- | --- | --- | --- |
| 22.82 | 2.40 | 0.19 | 0.30 |

A free-standing film of thickness d passes the share |(1 − r²) e^(iδ) / (1 − r² e^(2iδ))|² of the light, with r = (√ε − 1)/(√ε + 1) and δ = 2π √ε d/λ. The table gives it in %, for the mean permittivity.

| Wavelength (nm) | 50 nm | 200 nm | 1000 nm |
| --- | --- | --- | --- |
| 193 | 6.6 | 0.0 | 0.0 |
| 248 | 16.1 | 0.1 | 0.0 |
| 355 | 28.0 | 1.8 | 0.0 |
| 405 | 45.2 | 21.0 | 0.1 |
| 486 | 16.1 | 0.3 | 0.0 |
| 589 | 51.9 | 36.3 | 5.0 |
| 656 | 47.5 | 24.3 | 0.5 |
| 1064 | 74.3 | 87.3 | 60.6 |
| 1550 | 86.3 | 56.6 | 93.5 |
| 2500 | 94.3 | 60.8 | 76.2 |

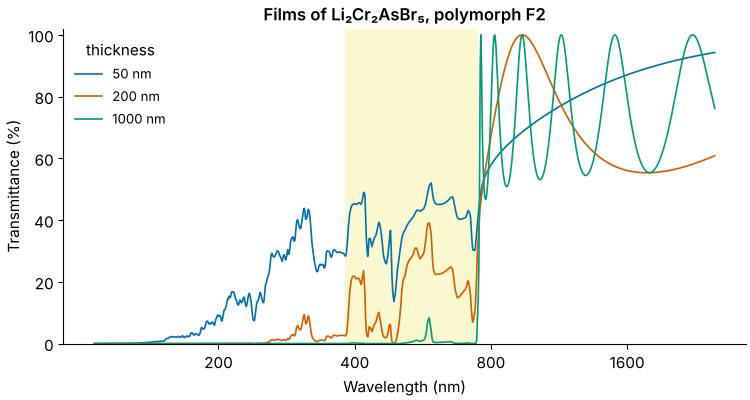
The transmittance of free-standing films of fine grains, with their interference fringes, moved up by 0.40 eV to HSE06's gap. Yellow marks the visible range.

#### Refractive index

Under the gap the principal indices are the roots of the tensor's eigenvalues, and the birefringence is the greatest less the least. The lattice's part, which lowers the index in the infrared, is left out.

| Wavelength (nm) | Least | Middle | Greatest | Mean | Birefringence |
| --- | --- | --- | --- | --- | --- |
| 1064 | 2.091 | 2.372 | 2.436 | 2.299 | 0.345 |
| 1550 | 2.071 | 2.327 | 2.348 | 2.249 | 0.277 |
| 2500 | 2.061 | 2.307 | 2.313 | 2.227 | 0.252 |
| 5000 | 2.057 | 2.298 | 2.299 | 2.218 | 0.241 |

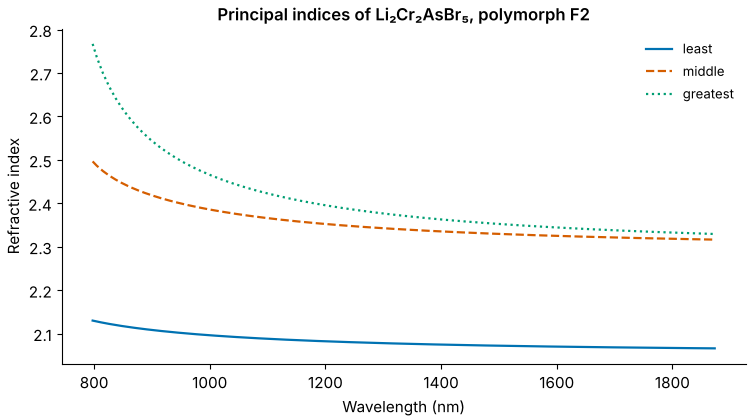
The three principal refractive indices where the crystal doesn't absorb by direct transitions, moved up by 0.40 eV to HSE06's gap. The lattice's part is left out.

Up to 1.24 eV the mean permittivity fits Sellmeier's form n² = 3.9094 + 1.0098 λ²/(λ² − 0.31606), with λ in µm, and misses by 6.0e-04 as a root mean square. From it come the group index, n − λ dn/dλ, and the dispersion of the group velocity, λ³/(2πc²) d²n/dλ². The lattice's part, which turns the dispersion negative in the infrared, is left out.

| Wavelength (nm) | Index | Group index | Dispersion (fs²/mm) |
| --- | --- | --- | --- |
| 1064 | 2.304 | 2.540 | 1973 |
| 1550 | 2.252 | 2.330 | 767 |
| 2500 | 2.230 | 2.255 | 360 |

#### As a solar absorber

A film of thickness d with a mirror behind it absorbs the share 1 − exp(−2αd) of each energy in the standard spectrum AM1.5G (ASTM G173, 1000 W/m²), which gives its short-circuit current J. Its dark current is taken as the emission of a perfect absorber with its gap of 1.2258 eV, without spin–orbit coupling, at 300 K: J₀ = 2πq (kT)³ (x² + 2x + 2) exp(−x)/(h³c²) = 1.64e-15 mA/cm², with q the electron's charge and x the gap over kT. So a weak edge lowers the current, and isn't allowed to raise the open-circuit voltage, V = kT ln(J/J₀ + 1)/q. The efficiency is the greatest power on the diode's curve, J × V × the fill factor, over the sunlight's. All the sunlight above the gap would give 38.7 mA/cm² and 33.2%, which is Shockley and Queisser's limit. Defects, reflection and transport are left out.

| Thickness (nm) | J (mA/cm²) | Share of the light above the gap (%) | V (V) | Fill factor | Efficiency (%) |
| --- | --- | --- | --- | --- | --- |
| 50 | 12.05 | 31 | 0.944 | 0.877 | 10.0 |
| 100 | 17.26 | 45 | 0.954 | 0.878 | 14.4 |
| 200 | 21.45 | 55 | 0.959 | 0.878 | 18.1 |
| 500 | 23.67 | 61 | 0.962 | 0.879 | 20.0 |
| 1000 | 23.90 | 62 | 0.962 | 0.879 | 20.2 |
| 2000 | 23.92 | 62 | 0.962 | 0.879 | 20.2 |
| 5000 | 23.92 | 62 | 0.962 | 0.879 | 20.2 |

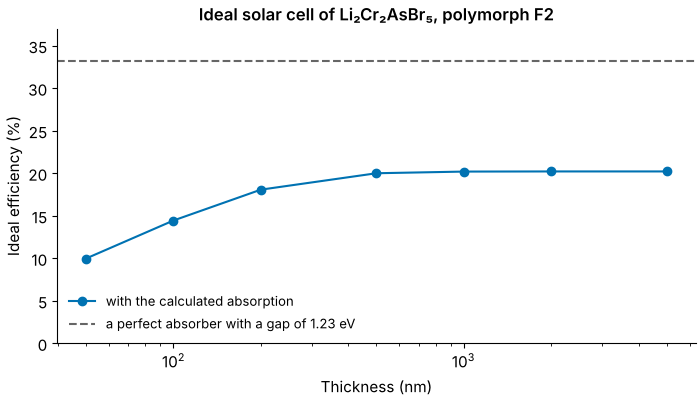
An ideal solar cell's efficiency against the film's thickness, with two passes of the light and a perfect absorber's dark current.

#### Error bars

Each value was found again from the coarser mesh's spectrum, and with the gap raised by its own error bar. Its error bar is the root of the sum of the two changes' squares. That covers the sampling of the Brillouin zone alone. The last column has each value with r²SCAN+rVV10+U's own gap, and so shows how much it hangs on the functional. Neither covers excitons, local fields or the lattice's motion.

|  | Finer mesh | Coarser mesh | Gap raised by its error bar | ± | With no shift |
| --- | --- | --- | --- | --- | --- |
| Mean electronic permittivity after the shift | 4.918 | 4.929 | 4.886 | 0.035 | 5.257 |
| Least principal permittivity | 4.226 | 4.194 | 4.206 | 0.039 | 4.429 |
| Greatest principal permittivity | 5.267 | 5.346 | 5.231 | 0.087 | 5.713 |
| Mean index at 1064 nm | 2.2994 | 2.2992 | 2.2868 | 0.0126 | – |
| Birefringence at 1064 nm without local fields | 0.3450 | 0.3438 | 0.3317 | 0.0134 | – |
| Energy at which absorption first reaches 1 per µm (eV) | 1.655 | 1.655 | 1.701 | 0.046 | 1.262 |
| Absorption 0.5 eV above the least direct gap (1/µm) | 3.03 | 3.69 | 3.11 | 0.67 | 2.45 |
| Absorption 1 eV above the least direct gap (1/µm) | 18.33 | 16.39 | 18.68 | 1.97 | 15.43 |
| Ideal solar efficiency of a 500 nm film (%) | 20.00 | 20.04 | 19.70 | 0.30 | 17.97 |
| Ideal solar efficiency of a 2 µm film (%) | 20.21 | 20.21 | 19.91 | 0.30 | 18.35 |
| Solar limit of a perfect absorber with the same gap (%) | 33.20 | 33.20 | 32.94 | 0.26 | 26.54 |
| Reflectance at 589 nm (%) | 14.82 | 15.74 | 16.60 | 2.00 | 24.42 |

The error bar of HSE06's gaps is the 0.0439 eV between its two meshes, and covers the mesh alone.

#### Limits

The least gap is 0.43 eV under the least direct one, and absorption between the two, which needs a phonon, a turned spin or both, is left out.

The shift rests on HSE06. Another hybrid can give another gap, which the error bars don't cover.

Local fields differ between the axes, so they can change the birefringence by far more than its error bar here. A self-consistent response to a field includes them, and this spectrum doesn't.

Transitions within an open shell (d–d or f–f), which are weak but can set a crystal's colour, aren't described by independent electrons. Nor are the multiplets and the pull of a hole left in such a shell, so an edge that starts on one is rough.

The search for the band edges of F2-1 (Cm) left out the spectrum's 6×2×1 mesh, which has a lower conduction bottom. These are VASP's levels there in r²SCAN+rVV10+U.

```
 spin component 1
 k-point     3 :       0.3333    0.0000    0.0000
  band No.  band energies     occupation
     83       1.3953      1.00000
     84       1.5200      1.00000
     85       3.3280      0.00000
     86       3.7771      0.00000
```

With them the gap is 3.3280 − 2.5700 = 0.758 eV and not 0.829, so HSE06's gap or the shift may be off by about as much.



```
 spin component 2
 k-point     7 :      -0.2382   -0.3809   -0.3809
  band No.  band energies     occupation
     83       1.9390      1.00000
     84       1.9581      1.00000
     85       3.9564      0.00000
     86       4.8337      0.00000
```

That gap is 3.9564 − 1.9581 = 1.998 eV, so the shift that matches it is 1.998 − 1.258 = 0.74 eV. The same spectrum was read again with that shift. The other tables and the pictures keep the first one.

| Quantity | Matched to the least gap | Matched to the least direct gap |
| --- | --- | --- |
| Shift (eV) | 0.40 | 0.74 |
| Least direct gap (eV) | 1.65 | 2.00 |
| Energy at which absorption first reaches 1 per µm (eV) | 1.65 | 2.00 |
| Mean permittivity | 4.92 | 4.68 |
| Mean index at 1064 nm | 2.299 | 2.216 |
| Ideal solar efficiency of a 500 nm film (%) | 20.0 | 12.1 |
| Ideal solar efficiency of a 2 µm film (%) | 20.2 | 12.2 |
| Colour of daylight after 10 µm (CIELAB) | L* 0, a* 0, b* 0 | L* 29, a* 75, b* 51 |





Further known sources of error: the mesh of k-points or wave vectors; the limited number of empty bands.

## Carrier masses of Li2Cr2AsBr5 (F2)

The bands are VASP's, in r²SCAN, with a Hubbard U where the polymorph has one.

The values are those of state F2-1, which stands for the polymorph.

### The bands

The cell, in Å, is the one relaxed in r²SCAN+rVV10, with 20 atoms. Tensors below are in its Cartesian frame, directions in square brackets are the nearest short multiples of its vectors, within 8°, and k-points are fractions of its reciprocal vectors.

```
    0.0000    -3.6614     0.0000
  -10.4806     1.8307     0.0350
   -1.4058     1.8307   -12.3871
```

The density was found in r²SCAN+U without spin–orbit coupling, in VASP, with plane waves to 500 eV on a 7×7×7 mesh. rVV10, which serves the forces, is left out. U − J is 2.1 eV on Cr d, as fixed by matching HSE06's moment in this compound. The moments were started opposed, as in the lowest of the calculated orders, and the cell ended with 0.0 μB. That state is kept at every temperature.

VASP printed these iterations, with the energy, its change and the residuals:

```
       N       E                     dE             d eps       ncg     rms          rms(c)
DAV:   1     0.241495727645E+04    0.24150E+04   -0.75558E+04 65925   0.375E+03
DAV:   2     0.160204567055E+03   -0.22548E+04   -0.21659E+04 76020   0.142E+03
DAV:   3    -0.267560742975E+03   -0.42777E+03   -0.41607E+03 74820   0.379E+02
DAV:   4    -0.308672257853E+03   -0.41112E+02   -0.40497E+02 70770   0.113E+02
DAV:   5    -0.311652310001E+03   -0.29801E+01   -0.29248E+01 75300   0.408E+01
DAV:   6    -0.311928452193E+03   -0.27614E+00   -0.27147E+00 66330   0.928E+00    0.408E+01
DAV:   7    -0.260904338519E+03    0.51024E+02   -0.13100E+02 76170   0.937E+01    0.162E+01
DAV:   8    -0.263919456650E+03   -0.30151E+01   -0.65274E+00 75480   0.161E+01    0.131E+01
DAV:   9    -0.264415851297E+03   -0.49639E+00   -0.29990E+00 79230   0.147E+01    0.670E+00
DAV:  10    -0.264364488116E+03    0.51363E-01   -0.10891E+00 76665   0.703E+00    0.340E+00
DAV:  11    -0.264472880568E+03   -0.10839E+00   -0.28381E-01 77880   0.419E+00    0.123E+00
DAV:  12    -0.264484741959E+03   -0.11861E-01   -0.78664E-02 71520   0.240E+00    0.480E-01
DAV:  13    -0.264483842268E+03    0.89969E-03   -0.14609E-02 77490   0.753E-01    0.289E-01
DAV:  14    -0.264484126859E+03   -0.28459E-03   -0.31254E-03 72975   0.503E-01    0.157E-01
DAV:  15    -0.264484318085E+03   -0.19123E-03   -0.57237E-04 56805   0.213E-01    0.942E-02
DAV:  16    -0.264484312353E+03    0.57324E-05   -0.68368E-04 64275   0.187E-01    0.436E-02
DAV:  17    -0.264484329293E+03   -0.16940E-04   -0.35769E-04 57315   0.130E-01    0.267E-02
DAV:  18    -0.264484352765E+03   -0.23473E-04   -0.45950E-05 30810   0.718E-02    0.136E-02
DAV:  19    -0.264484360085E+03   -0.73199E-05   -0.22402E-05 27975   0.805E-02    0.744E-03
DAV:  20    -0.264484370329E+03   -0.10244E-04   -0.21616E-05 27930   0.578E-02    0.335E-03
DAV:  21    -0.264484372053E+03   -0.17240E-05   -0.15240E-05 27900   0.730E-02
   1 F= -.26448437E+03 E0= -.26448437E+03  d E =-.190793E-30  mag=     0.0000
```

Transport needs the bands' slopes within a few kT of each edge, which a uniform mesh smooths over where a valley is narrow. So the levels were found on a 12×12×12 mesh. No band bends sharply enough near an edge to need a finer spacing there. The mesh has 476 distinct k-points. 7 valence and 7 conduction levels come within 1.2 eV of the edges, and BoltzTraP2 fitted each by a Fourier series that reaches 275 Å in real space. The density, the levels and the fit took 6610 s on 60 CPUs (AMD EPYC).

These are the levels in eV that VASP returned at the 160 k-points that come nearest to either edge, with the nearest first. V1 is the highest valence level and C1 the lowest conduction level.

| k | V3 | V2 | V1 | C1 | C2 | C3 |
| --- | --- | --- | --- | --- | --- | --- |
| (0.333, −0.167, −0.167) | 1.4725 | 2.1868 | 2.3622 | 3.3567 | 3.7845 | 3.8034 |
| (0, 0, 0.417) | 1.9541 | 2.2789 | 2.5847 | 3.4571 | 3.9311 | 3.9616 |
| (0, 0, 0.5) | 1.9543 | 2.2764 | 2.5847 | 3.4554 | 3.9312 | 3.9616 |
| (0, 0, 0.25) | 1.9529 | 2.2949 | 2.5846 | 3.4686 | 3.9304 | 3.9614 |
| (0, 0, 0.333) | 1.9535 | 2.2858 | 2.5846 | 3.4620 | 3.9308 | 3.9615 |
| (0, 0, 0) | 1.9524 | 2.3126 | 2.5845 | 3.4822 | 3.9296 | 3.9613 |
| (0, 0, 0.083) | 1.9524 | 2.3103 | 2.5845 | 3.4804 | 3.9296 | 3.9613 |
| (0, 0, 0.167) | 1.9525 | 2.3038 | 2.5845 | 3.4754 | 3.9299 | 3.9613 |
| (0.333, −0.167, −0.25) | 1.4733 | 2.1870 | 2.3622 | 3.3572 | 3.7837 | 3.8039 |
| (0.333, −0.25, −0.167) | 1.4886 | 2.1863 | 2.3570 | 3.3579 | 3.7843 | 3.8039 |
| (0, 0.083, −0.417) | 1.9561 | 2.2906 | 2.5832 | 3.4613 | 3.9312 | 3.9615 |
| (0, 0.083, −0.333) | 1.9562 | 2.2981 | 2.5832 | 3.4658 | 3.9309 | 3.9614 |
| (0, 0.083, −0.25) | 1.9551 | 2.3070 | 2.5832 | 3.4722 | 3.9305 | 3.9613 |
| (0.333, −0.25, −0.083) | 1.4884 | 2.1868 | 2.3566 | 3.3583 | 3.7824 | 3.8049 |
| (0, 0.083, 0.5) | 1.9548 | 2.2868 | 2.5831 | 3.4598 | 3.9312 | 3.9615 |
| (0, 0.083, −0.167) | 1.9532 | 2.3149 | 2.5831 | 3.4788 | 3.9301 | 3.9612 |
| (0.333, −0.25, −0.25) | 1.4901 | 2.1860 | 2.3572 | 3.3584 | 3.7849 | 3.8038 |
| (0, 0.083, 0) | 1.9485 | 2.3205 | 2.5830 | 3.4859 | 3.9295 | 3.9612 |
| (0, 0.083, 0.417) | 1.9524 | 2.2877 | 2.5830 | 3.4617 | 3.9310 | 3.9615 |
| (0, 0.083, −0.083) | 1.9509 | 2.3198 | 2.5830 | 3.4838 | 3.9297 | 3.9612 |
| (0.333, −0.167, 0) | 1.4754 | 2.1873 | 2.3621 | 3.3585 | 3.7818 | 3.8052 |
| (0, 0.083, 0.083) | 1.9468 | 2.3168 | 2.5829 | 3.4844 | 3.9296 | 3.9612 |
| (0, 0.083, 0.167) | 1.9463 | 2.3098 | 2.5829 | 3.4797 | 3.9298 | 3.9613 |
| (0, 0.083, 0.25) | 1.9473 | 2.3011 | 2.5829 | 3.4732 | 3.9302 | 3.9614 |
| (0, 0.083, 0.333) | 1.9496 | 2.2930 | 2.5829 | 3.4666 | 3.9306 | 3.9615 |
| (0.333, −0.25, 0) | 1.4893 | 2.1874 | 2.3564 | 3.3596 | 3.7800 | 3.8064 |
| (0.333, −0.25, −0.333) | 1.4925 | 2.1860 | 2.3573 | 3.3597 | 3.7840 | 3.8047 |
| (0.333, −0.167, 0.083) | 1.4783 | 2.1877 | 2.3621 | 3.3604 | 3.7793 | 3.8068 |
| (0.333, 0, −0.167) | 1.5171 | 2.1846 | 2.3427 | 3.3610 | 3.7838 | 3.8053 |
| (0.333, 0, −0.25) | 1.5167 | 2.1854 | 2.3421 | 3.3614 | 3.7814 | 3.8065 |
| (0.333, −0.25, 0.083) | 1.4912 | 2.1879 | 2.3562 | 3.3614 | 3.7777 | 3.8078 |
| (0.333, 0, −0.083) | 1.5183 | 2.1840 | 2.3430 | 3.3615 | 3.7856 | 3.8046 |
| (0.333, −0.25, −0.417) | 1.4951 | 2.1863 | 2.3572 | 3.3615 | 3.7819 | 3.8062 |
| (0.333, −0.167, 0.167) | 1.4812 | 2.1882 | 2.3621 | 3.3623 | 3.7772 | 3.8081 |
| (0.333, 0, −0.333) | 1.5171 | 2.1861 | 2.3415 | 3.3625 | 3.7790 | 3.8078 |
| (0, 0.167, −0.333) | 1.9561 | 2.3261 | 2.5789 | 3.4772 | 3.9308 | 3.9612 |
| (0, 0.167, −0.25) | 1.9527 | 2.3335 | 2.5789 | 3.4829 | 3.9305 | 3.9611 |
| (0, 0.167, −0.167) | 1.9478 | 2.3396 | 2.5789 | 3.4890 | 3.9301 | 3.9610 |
| (0, 0.167, −0.417) | 1.9573 | 2.3193 | 2.5788 | 3.4731 | 3.9310 | 3.9613 |
| (0, 0.167, −0.083) | 1.9426 | 2.3426 | 2.5788 | 3.4938 | 3.9297 | 3.9609 |
| (0, 0.167, 0) | 1.9383 | 2.3419 | 2.5787 | 3.4960 | 3.9295 | 3.9610 |
| (0.333, 0, 0) | 1.5201 | 2.1837 | 2.3431 | 3.3628 | 3.7860 | 3.8048 |
| (0, 0.167, 0.083) | 1.9361 | 2.3379 | 2.5786 | 3.4948 | 3.9295 | 3.9610 |
| (0, 0.167, 0.5) | 1.9557 | 2.3151 | 2.5786 | 3.4719 | 3.9309 | 3.9614 |
| (0, 0.167, 0.167) | 1.9369 | 2.3314 | 2.5785 | 3.4907 | 3.9296 | 3.9611 |
| (0, 0.167, 0.417) | 1.9516 | 2.3146 | 2.5785 | 3.4739 | 3.9306 | 3.9614 |
| (0, 0.167, 0.25) | 1.9405 | 2.3241 | 2.5784 | 3.4847 | 3.9299 | 3.9612 |
| (0, 0.167, 0.333) | 1.9460 | 2.3180 | 2.5784 | 3.4786 | 3.9303 | 3.9613 |
| (0.333, −0.25, 0.167) | 1.4936 | 2.1881 | 2.3561 | 3.3632 | 3.7761 | 3.8088 |
| (0.333, −0.25, 0.5) | 1.4972 | 2.1868 | 2.3570 | 3.3633 | 3.7796 | 3.8077 |
| (0.333, −0.167, 0.25) | 1.4833 | 2.1885 | 2.3620 | 3.3637 | 3.7757 | 3.8091 |
| (0.333, 0, −0.417) | 1.5181 | 2.1865 | 2.3410 | 3.3641 | 3.7773 | 3.8089 |
| (0.333, −0.167, 0.333) | 1.4840 | 2.1886 | 2.3620 | 3.3642 | 3.7751 | 3.8094 |
| (0.333, 0, 0.083) | 1.5219 | 2.1838 | 2.3428 | 3.3644 | 3.7849 | 3.8060 |
| (0.333, −0.25, 0.25) | 1.4960 | 2.1881 | 2.3562 | 3.3645 | 3.7755 | 3.8095 |
| (0.333, −0.25, 0.417) | 1.4981 | 2.1873 | 2.3567 | 3.3646 | 3.7774 | 3.8088 |
| (0.333, −0.25, 0.333) | 1.4976 | 2.1878 | 2.3564 | 3.3651 | 3.7760 | 3.8095 |
| (0.333, 0.083, −0.167) | 1.5455 | 2.1822 | 2.3232 | 3.3654 | 3.7834 | 3.8071 |
| (0.333, 0.083, −0.25) | 1.5451 | 2.1830 | 2.3225 | 3.3657 | 3.7810 | 3.8082 |
| (0.333, 0, 0.5) | 1.5196 | 2.1866 | 2.3408 | 3.3658 | 3.7766 | 3.8097 |
| (0.333, 0.083, −0.083) | 1.5463 | 2.1815 | 2.3235 | 3.3659 | 3.7857 | 3.8062 |
| (0.333, 0, 0.167) | 1.5232 | 2.1842 | 2.3423 | 3.3661 | 3.7828 | 3.8074 |
| (0.333, 0.083, −0.333) | 1.5451 | 2.1836 | 2.3216 | 3.3666 | 3.7793 | 3.8092 |
| (0.333, 0.083, 0) | 1.5475 | 2.1810 | 2.3233 | 3.3670 | 3.7873 | 3.8058 |
| (0.333, 0, 0.417) | 1.5213 | 2.1863 | 2.3408 | 3.3671 | 3.7770 | 3.8100 |
| (0.333, 0, 0.25) | 1.5234 | 2.1849 | 2.3417 | 3.3672 | 3.7805 | 3.8087 |
| (0.333, 0, 0.333) | 1.5227 | 2.1857 | 2.3412 | 3.3676 | 3.7784 | 3.8096 |
| (0.333, 0.083, −0.417) | 1.5455 | 2.1839 | 2.3208 | 3.3680 | 3.7784 | 3.8099 |
| (0.333, 0.083, 0.083) | 1.5486 | 2.1809 | 2.3227 | 3.3684 | 3.7876 | 3.8062 |
| (0, 0.25, −0.167) | 1.9380 | 2.3712 | 2.5730 | 3.5036 | 3.9301 | 3.9607 |
| (0, 0.25, −0.25) | 1.9463 | 2.3675 | 2.5729 | 3.4982 | 3.9304 | 3.9608 |
| (0, 0.25, −0.083) | 1.9301 | 2.3726 | 2.5729 | 3.5079 | 3.9297 | 3.9605 |
| (0, 0.25, 0) | 1.9246 | 2.3713 | 2.5728 | 3.5099 | 3.9295 | 3.9606 |
| (0, 0.25, −0.333) | 1.9531 | 2.3624 | 2.5728 | 3.4931 | 3.9306 | 3.9609 |
| (0, 0.25, 0.083) | 1.9262 | 2.3677 | 2.5727 | 3.5090 | 3.9294 | 3.9607 |
| (0, 0.25, −0.417) | 1.9566 | 2.3573 | 2.5726 | 3.4897 | 3.9307 | 3.9611 |
| (0, 0.25, 0.167) | 1.9323 | 2.3628 | 2.5725 | 3.5054 | 3.9295 | 3.9608 |
| (0, 0.25, 0.5) | 1.9560 | 2.3537 | 2.5724 | 3.4888 | 3.9305 | 3.9611 |
| (0, 0.25, 0.25) | 1.9400 | 2.3578 | 2.5723 | 3.5002 | 3.9297 | 3.9609 |
| (0, 0.25, 0.417) | 1.9522 | 2.3525 | 2.5723 | 3.4906 | 3.9303 | 3.9611 |
| (0, 0.25, 0.333) | 1.9473 | 2.3541 | 2.5722 | 3.4947 | 3.9300 | 3.9610 |
| (0.333, 0.083, 0.5) | 1.5463 | 2.1838 | 2.3202 | 3.3694 | 3.7787 | 3.8103 |
| (0.333, 0.083, 0.167) | 1.5492 | 2.1812 | 2.3219 | 3.3698 | 3.7865 | 3.8073 |
| (0.333, 0.167, −0.167) | 1.5689 | 2.1797 | 2.3038 | 3.3698 | 3.7832 | 3.8087 |
| (0.333, 0.167, −0.25) | 1.5687 | 2.1803 | 2.3031 | 3.3700 | 3.7815 | 3.8095 |
| (0.333, 0.167, −0.083) | 1.5695 | 2.1790 | 2.3039 | 3.3702 | 3.7854 | 3.8079 |
| (0.333, 0.083, 0.417) | 1.5473 | 2.1833 | 2.3200 | 3.3706 | 3.7800 | 3.8103 |
| (0.333, 0.083, 0.25) | 1.5491 | 2.1818 | 2.3210 | 3.3708 | 3.7844 | 3.8086 |
| (0.333, 0.167, −0.333) | 1.5686 | 2.1807 | 2.3020 | 3.3708 | 3.7806 | 3.8101 |
| (0.333, 0.083, 0.333) | 1.5484 | 2.1826 | 2.3203 | 3.3711 | 3.7820 | 3.8096 |
| (0.333, 0.167, 0) | 1.5701 | 2.1785 | 2.3034 | 3.3711 | 3.7876 | 3.8072 |
| (0.333, 0.167, −0.417) | 1.5687 | 2.1808 | 2.3008 | 3.3720 | 3.7808 | 3.8105 |
| (0.333, 0.167, 0.083) | 1.5708 | 2.1783 | 2.3024 | 3.3724 | 3.7892 | 3.8068 |
| (0.333, 0.25, −0.167) | 1.5843 | 2.1777 | 2.2895 | 3.3730 | 3.7832 | 3.8098 |
| (0.333, 0.167, 0.5) | 1.5689 | 2.1805 | 2.2999 | 3.3732 | 3.7820 | 3.8106 |
| (0.333, 0.25, −0.25) | 1.5842 | 2.1780 | 2.2889 | 3.3732 | 3.7825 | 3.8102 |
| (0.333, 0.25, −0.083) | 1.5846 | 2.1773 | 2.2894 | 3.3733 | 3.7847 | 3.8093 |
| (0.333, 0.167, 0.167) | 1.5709 | 2.1784 | 2.3012 | 3.3736 | 3.7894 | 3.8072 |
| (0.333, 0.25, −0.333) | 1.5842 | 2.1781 | 2.2878 | 3.3739 | 3.7827 | 3.8104 |
| (0.333, 0.25, 0) | 1.5850 | 2.1769 | 2.2886 | 3.3741 | 3.7868 | 3.8087 |
| (0.333, 0.167, 0.417) | 1.5694 | 2.1800 | 2.2994 | 3.3742 | 3.7839 | 3.8101 |
| (0.333, 0.333, −0.167) | 1.5897 | 2.1770 | 2.2843 | 3.3742 | 3.7832 | 3.8102 |
| (0.333, 0.167, 0.25) | 1.5706 | 2.1788 | 2.3002 | 3.3744 | 3.7882 | 3.8081 |
| (0.333, 0.333, −0.25) | 1.5898 | 2.1769 | 2.2839 | 3.3744 | 3.7837 | 3.8101 |
| (0, 0.333, −0.167) | 1.9389 | 2.4020 | 2.5669 | 3.5184 | 3.9299 | 3.9604 |
| (0, 0.333, −0.083) | 1.9337 | 2.4020 | 2.5669 | 3.5221 | 3.9297 | 3.9602 |
| (0.333, 0.167, 0.333) | 1.5700 | 2.1794 | 2.2995 | 3.3746 | 3.7862 | 3.8092 |
| (0, 0.333, 0) | 1.9322 | 2.4006 | 2.5668 | 3.5238 | 3.9295 | 3.9602 |
| (0, 0.333, −0.25) | 1.9463 | 2.4005 | 2.5667 | 3.5138 | 3.9301 | 3.9605 |
| (0, 0.333, 0.083) | 1.9347 | 2.3982 | 2.5666 | 3.5231 | 3.9294 | 3.9603 |
| (0, 0.333, −0.333) | 1.9541 | 2.3979 | 2.5666 | 3.5095 | 3.9303 | 3.9607 |
| (0.333, 0.25, −0.417) | 1.5842 | 2.1780 | 2.2864 | 3.3750 | 3.7839 | 3.8104 |
| (0, 0.333, 0.167) | 1.9407 | 2.3955 | 2.5664 | 3.5200 | 3.9294 | 3.9605 |
| (0.333, 0.333, 0) | 1.5899 | 2.1767 | 2.2829 | 3.3751 | 3.7850 | 3.8098 |
| (0, 0.333, −0.417) | 1.9600 | 2.3950 | 2.5663 | 3.5066 | 3.9303 | 3.9608 |
| (0.333, 0.25, 0.083) | 1.5852 | 2.1766 | 2.2873 | 3.3752 | 3.7889 | 3.8080 |
| (0, 0.333, 0.25) | 1.9485 | 2.3930 | 2.5662 | 3.5155 | 3.9296 | 3.9607 |
| (0, 0.333, 0.333) | 1.9560 | 2.3916 | 2.5661 | 3.5109 | 3.9298 | 3.9608 |
| (0, 0.333, 0.417) | 1.9611 | 2.3914 | 2.5661 | 3.5074 | 3.9300 | 3.9608 |
| (0, 0.333, 0.5) | 1.9626 | 2.3926 | 2.5661 | 3.5058 | 3.9302 | 3.9608 |
| (0.333, 0.25, 0.5) | 1.5842 | 2.1778 | 2.2852 | 3.3761 | 3.7858 | 3.8100 |
| (0.333, 0.333, 0.083) | 1.5900 | 2.1765 | 2.2815 | 3.3762 | 3.7869 | 3.8094 |
| (0.333, 0.25, 0.167) | 1.5852 | 2.1765 | 2.2860 | 3.3763 | 3.7905 | 3.8076 |
| (0.333, 0.25, 0.417) | 1.5842 | 2.1774 | 2.2843 | 3.3769 | 3.7880 | 3.8093 |
| (0.333, 0.25, 0.25) | 1.5848 | 2.1767 | 2.2848 | 3.3771 | 3.7908 | 3.8077 |
| (0.333, 0.333, 0.167) | 1.5898 | 2.1763 | 2.2800 | 3.3772 | 3.7890 | 3.8088 |
| (0.333, 0.25, 0.333) | 1.5844 | 2.1770 | 2.2842 | 3.3773 | 3.7899 | 3.8084 |
| (0.333, 0.333, 0.25) | 1.5896 | 2.1761 | 2.2790 | 3.3780 | 3.7907 | 3.8081 |
| (0.333, 0.333, 0.333) | 1.5895 | 2.1761 | 2.2786 | 3.3783 | 3.7914 | 3.8078 |
| (0, 0.417, 0) | 1.9378 | 2.4222 | 2.5624 | 3.5341 | 3.9295 | 3.9600 |
| (0, 0.417, −0.083) | 1.9396 | 2.4232 | 2.5624 | 3.5328 | 3.9296 | 3.9600 |
| (0, 0.417, −0.167) | 1.9450 | 2.4238 | 2.5623 | 3.5297 | 3.9297 | 3.9602 |
| (0, 0.417, 0.083) | 1.9401 | 2.4212 | 2.5622 | 3.5333 | 3.9294 | 3.9600 |
| (0, 0.417, −0.25) | 1.9525 | 2.4239 | 2.5621 | 3.5256 | 3.9299 | 3.9604 |
| (0, 0.417, 0.167) | 1.9458 | 2.4204 | 2.5620 | 3.5305 | 3.9294 | 3.9602 |
| (0, 0.417, 0.25) | 1.9535 | 2.4200 | 2.5618 | 3.5266 | 3.9296 | 3.9604 |
| (0, 0.417, −0.333) | 1.9602 | 2.4235 | 2.5618 | 3.5218 | 3.9300 | 3.9605 |
| (0, 0.417, 0.333) | 1.9611 | 2.4201 | 2.5616 | 3.5226 | 3.9297 | 3.9606 |
| (0, 0.417, −0.417) | 1.9659 | 2.4225 | 2.5616 | 3.5192 | 3.9300 | 3.9607 |
| (0, 0.417, 0.5) | 1.9682 | 2.4215 | 2.5615 | 3.5184 | 3.9299 | 3.9607 |
| (0, 0.417, 0.417) | 1.9664 | 2.4206 | 2.5614 | 3.5196 | 3.9298 | 3.9607 |
| (0, 0.5, 0) | 1.9397 | 2.4301 | 2.5607 | 3.5379 | 3.9295 | 3.9599 |
| (0, 0.5, 0.083) | 1.9417 | 2.4303 | 2.5607 | 3.5369 | 3.9295 | 3.9600 |
| (0, 0.5, 0.167) | 1.9473 | 2.4307 | 2.5605 | 3.5341 | 3.9296 | 3.9601 |
| (0, 0.5, 0.25) | 1.9549 | 2.4312 | 2.5602 | 3.5303 | 3.9296 | 3.9603 |
| (0, 0.5, 0.333) | 1.9625 | 2.4317 | 2.5600 | 3.5266 | 3.9297 | 3.9604 |
| (0, 0.5, 0.417) | 1.9680 | 2.4320 | 2.5598 | 3.5240 | 3.9298 | 3.9606 |
| (0, 0.5, 0.5) | 1.9700 | 2.4321 | 2.5597 | 3.5230 | 3.9298 | 3.9606 |
| (0.083, 0, 0.417) | 1.9326 | 2.3142 | 2.5090 | 3.8194 | 3.8364 | 3.8500 |
| (0.083, 0, 0.5) | 1.9337 | 2.3151 | 2.5090 | 3.8194 | 3.8367 | 3.8497 |
| (0.083, 0.083, 0.417) | 1.9327 | 2.3282 | 2.5081 | 3.8190 | 3.8373 | 3.8528 |
| (0.083, 0.083, 0.5) | 1.9354 | 2.3305 | 2.5081 | 3.8188 | 3.8381 | 3.8521 |
| (0.083, 0, 0.333) | 1.9307 | 2.3169 | 2.5080 | 3.8200 | 3.8358 | 3.8522 |
| (0.083, 0, −0.417) | 1.9336 | 2.3194 | 2.5079 | 3.8199 | 3.8366 | 3.8515 |
| (0.083, 0.083, 0.333) | 1.9283 | 2.3292 | 2.5072 | 3.8197 | 3.8365 | 3.8553 |
| (0.25, −0.167, −0.083) | 1.6668 | 2.2549 | 2.3976 | 3.4343 | 3.6532 | 3.6665 |
| (0.25, −0.167, −0.167) | 1.6652 | 2.2545 | 2.3977 | 3.4344 | 3.6539 | 3.6661 |
| (0.083, 0.083, −0.417) | 1.9358 | 2.3356 | 2.5070 | 3.8192 | 3.8386 | 3.8534 |
| (0.25, −0.167, 0) | 1.6698 | 2.2568 | 2.3975 | 3.4351 | 3.6506 | 3.6669 |
| (0.25, −0.167, −0.25) | 1.6656 | 2.2557 | 2.3977 | 3.4352 | 3.6524 | 3.6659 |

BoltzTraP2 returned 2.5847 eV for the valence band's top and 3.3567 eV for the conduction band's bottom. Their difference is a gap of 0.772 eV, against 0.511 eV in the run that relaxed the cell, which had rVV10 and other settings, and no Hubbard term. The gap is left as it is, with no hybrid's correction.

A series can swing between its points, so 40 further k-points beside the edges were calculated and kept out of the fit:

| k | V1 calculated | V1 fitted | C1 calculated | C1 fitted |
| --- | --- | --- | --- | --- |
| (0.002, −0.008, −0.006) | 2.5844 | 2.5844 | 3.4827 | 3.4828 |
| (−0.013, 0.009, 0.022) | 2.5821 | 2.5820 | 3.4955 | 3.4977 |
| (−0.008, 0.024, −0.016) | 2.5835 | 2.5835 | 3.4874 | 3.4883 |
| (−0.034, 0.064, 0.053) | 2.5681 | 2.5678 | 3.5704 | 3.5787 |
| (0.002, −0.008, 0.077) | 2.5844 | 2.5844 | 3.4810 | 3.4811 |
| (−0.013, 0.009, 0.106) | 2.5821 | 2.5821 | 3.4930 | 3.4953 |
| (−0.008, 0.024, 0.068) | 2.5835 | 2.5835 | 3.4865 | 3.4874 |
| (−0.034, 0.064, 0.136) | 2.5683 | 2.5682 | 3.5672 | 3.5763 |
| (0.002, −0.008, 0.161) | 2.5844 | 2.5844 | 3.4762 | 3.4763 |
| (−0.013, 0.009, 0.189) | 2.5822 | 2.5822 | 3.4875 | 3.4900 |
| (−0.008, 0.024, 0.151) | 2.5835 | 2.5835 | 3.4822 | 3.4832 |
| (−0.034, 0.064, 0.22) | 2.5687 | 2.5689 | 3.5614 | 3.5720 |
| (0.002, −0.008, 0.244) | 2.5845 | 2.5845 | 3.4695 | 3.4696 |
| (−0.013, 0.009, 0.272) | 2.5823 | 2.5824 | 3.4806 | 3.4834 |
| (−0.008, 0.024, 0.235) | 2.5836 | 2.5836 | 3.4757 | 3.4768 |
| (−0.034, 0.064, 0.303) | 2.5691 | 2.5697 | 3.5544 | 3.5669 |
| (0.002, −0.008, 0.327) | 2.5846 | 2.5845 | 3.4628 | 3.4629 |
| (−0.013, 0.009, 0.356) | 2.5824 | 2.5826 | 3.4741 | 3.4773 |
| (−0.008, 0.024, 0.318) | 2.5836 | 2.5837 | 3.4689 | 3.4701 |
| (−0.034, 0.064, 0.386) | 2.5696 | 2.5705 | 3.5482 | 3.5624 |
| (0.336, −0.258, −0.256) | 2.3547 | 2.3546 | 3.3612 | 3.3586 |
| (0.32, −0.241, −0.228) | 2.3657 | 2.3667 | 3.3488 | 3.3622 |
| (0.325, −0.226, −0.266) | 2.3645 | 2.3651 | 3.3514 | 3.3599 |
| (0.299, −0.186, −0.197) | 2.3804 | 2.3834 | 3.3483 | 3.3761 |
| (0.336, −0.258, −0.173) | 2.3544 | 2.3544 | 3.3606 | 3.3580 |
| (0.32, −0.241, −0.144) | 2.3655 | 2.3665 | 3.3485 | 3.3619 |
| (0.325, −0.226, −0.182) | 2.3643 | 2.3649 | 3.3507 | 3.3592 |
| (0.299, −0.186, −0.114) | 2.3803 | 2.3833 | 3.3482 | 3.3761 |
| (0.336, −0.258, −0.089) | 2.3541 | 2.3539 | 3.3609 | 3.3583 |
| (0.32, −0.241, −0.061) | 2.3652 | 2.3662 | 3.3492 | 3.3627 |
| (0.325, −0.226, −0.099) | 2.3641 | 2.3647 | 3.3510 | 3.3595 |
| (0.299, −0.186, −0.03) | 2.3803 | 2.3834 | 3.3491 | 3.3771 |
| (0.336, −0.175, −0.256) | 2.3606 | 2.3605 | 3.3598 | 3.3572 |
| (0.32, −0.158, −0.228) | 2.3701 | 2.3712 | 3.3474 | 3.3608 |
| (0.325, −0.143, −0.266) | 2.3668 | 2.3674 | 3.3507 | 3.3592 |
| (0.299, −0.103, −0.197) | 2.3799 | 2.3829 | 3.3485 | 3.3764 |
| (0.336, −0.175, −0.173) | 2.3606 | 2.3605 | 3.3593 | 3.3567 |
| (0.32, −0.158, −0.144) | 2.3701 | 2.3712 | 3.3471 | 3.3605 |
| (0.325, −0.143, −0.182) | 2.3668 | 2.3675 | 3.3500 | 3.3585 |
| (0.299, −0.103, −0.114) | 2.3800 | 2.3829 | 3.3485 | 3.3763 |

Over all the bands, weighted by how near each level is to its edge, the root mean square miss is 10.5 meV. The series doesn't overshoot the calculated edges.

### Valleys and band edges

A valley is a minimum of a band's distance from the gap. Minima with a barrier of under 15 meV between them count as one valley, which is placed at a point of symmetry if it holds one, and its depth is that of its lowest point. These lie within 0.3 eV of their edge. Copies are those that symmetry makes, less any that are joined in that way, and more copies or bands hold more carriers at the same energy. Each band here holds one electron to a cell, since the two spins are counted apart.

| Carriers | k | Depth (eV) | Copies | Bands |
| --- | --- | --- | --- | --- |
| holes | (0, 0, 0.5) | 0.000 | 1 | 1 |
| holes | (0, 0.5, 0.5) | 0.141 | 1 | 1 |
| electrons | (0.333, −0.167, −0.167) | 0.000 | 2 | 1 |
| electrons | (0, 0, 0.5) | 0.099 | 1 | 1 |
| electrons | (−0.213, 0.111, −0.389) | 0.272 | 2 | 1 |
| electrons | (0.167, −0.018, 0.444) | 0.280 | 2 | 1 |

The highest valence band is 0.38 eV wide among the calculated points, and the lowest conduction band 0.57 eV.

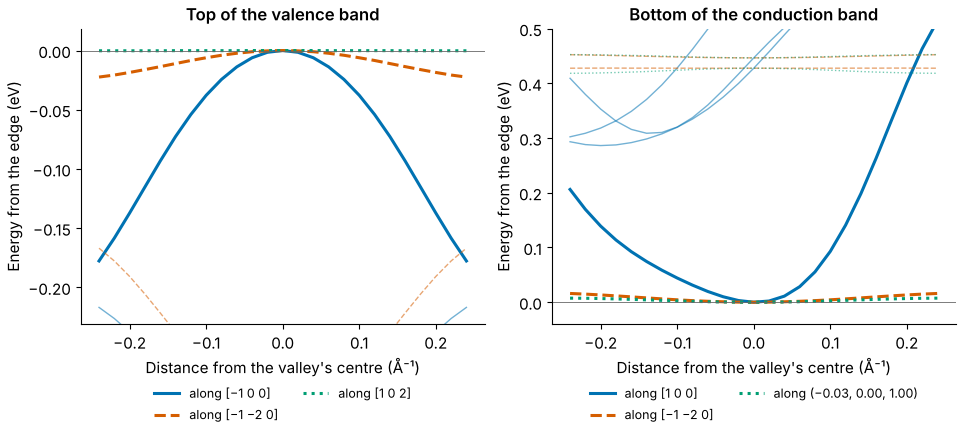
The interpolated bands of Li2Cr2AsBr5 (F2) near each edge, in r²SCAN+U, along the three principal axes of that side's conductivity. Thick lines are the band at the edge, and thin ones any of the next three that come into view. The two panels have their own scales.

The band at the holes' edge, in eV from that edge, through k = (0, 0, 0.5):

| Distance (Å⁻¹) | Along [−1 0 0] | Along [−1 −2 0] | Along [1 0 2] |
| --- | --- | --- | --- |
| −0.24 | −0.1777 | −0.0224 | −0.0002 |
| −0.22 | −0.1584 | −0.0207 | −0.0002 |
| −0.20 | −0.1372 | −0.0185 | −0.0002 |
| −0.18 | −0.1152 | −0.0161 | −0.0002 |
| −0.16 | −0.0933 | −0.0136 | −0.0002 |
| −0.14 | −0.0726 | −0.0110 | −0.0001 |
| −0.12 | −0.0540 | −0.0084 | −0.0001 |
| −0.10 | −0.0378 | −0.0061 | −0.0001 |
| −0.08 | −0.0244 | −0.0040 | −0.0001 |
| −0.06 | −0.0138 | −0.0023 | −0.0001 |
| −0.04 | −0.0061 | −0.0010 | 0.0000 |
| −0.02 | −0.0015 | −0.0003 | 0.0000 |
| 0.00 | 0.0000 | 0.0000 | 0.0000 |
| 0.02 | −0.0015 | −0.0003 | 0.0000 |
| 0.04 | −0.0061 | −0.0010 | 0.0000 |
| 0.06 | −0.0138 | −0.0023 | −0.0001 |
| 0.08 | −0.0244 | −0.0040 | −0.0001 |
| 0.10 | −0.0378 | −0.0061 | −0.0001 |
| 0.12 | −0.0540 | −0.0084 | −0.0001 |
| 0.14 | −0.0726 | −0.0110 | −0.0001 |
| 0.16 | −0.0933 | −0.0136 | −0.0002 |
| 0.18 | −0.1152 | −0.0161 | −0.0002 |
| 0.20 | −0.1372 | −0.0185 | −0.0002 |
| 0.22 | −0.1584 | −0.0207 | −0.0002 |
| 0.24 | −0.1777 | −0.0224 | −0.0002 |

Its rise is its mean move away from the gap at ±0.04 Å⁻¹, and a parabola has m/mₑ = 3.81 eV Å² × k² over that rise. These masses are the fitted series' at this one point, and the next section's average over all the warm carriers. A rise that is smaller than the fit's miss of 10.5 meV gives only a rough one.

| Along | Rise (meV) | Mass (mₑ) |
| --- | --- | --- |
| [−1 0 0] | 6.10 | 1.0 |
| [−1 −2 0] | 1.00 | 6.1 |
| [1 0 2] | 0.00 | flat |

The band at the electrons' edge, in eV from that edge, through k = (0.333, −0.167, −0.167):

| Distance (Å⁻¹) | Along [1 0 0] | Along [−1 −2 0] | Along (−0.03, 0.00, 1.00) |
| --- | --- | --- | --- |
| −0.24 | 0.2061 | 0.0160 | 0.0074 |
| −0.22 | 0.1697 | 0.0148 | 0.0072 |
| −0.20 | 0.1391 | 0.0133 | 0.0067 |
| −0.18 | 0.1137 | 0.0116 | 0.0060 |
| −0.16 | 0.0924 | 0.0098 | 0.0052 |
| −0.14 | 0.0744 | 0.0079 | 0.0043 |
| −0.12 | 0.0585 | 0.0061 | 0.0034 |
| −0.10 | 0.0442 | 0.0044 | 0.0024 |
| −0.08 | 0.0312 | 0.0029 | 0.0016 |
| −0.06 | 0.0196 | 0.0017 | 0.0009 |
| −0.04 | 0.0100 | 0.0008 | 0.0004 |
| −0.02 | 0.0031 | 0.0002 | 0.0001 |
| 0.00 | 0.0000 | 0.0000 | 0.0000 |
| 0.02 | 0.0022 | 0.0002 | 0.0001 |
| 0.04 | 0.0111 | 0.0008 | 0.0004 |
| 0.06 | 0.0284 | 0.0017 | 0.0009 |
| 0.08 | 0.0554 | 0.0029 | 0.0016 |
| 0.10 | 0.0929 | 0.0044 | 0.0024 |
| 0.12 | 0.1409 | 0.0061 | 0.0034 |
| 0.14 | 0.1985 | 0.0079 | 0.0043 |
| 0.16 | 0.2637 | 0.0098 | 0.0052 |
| 0.18 | 0.3328 | 0.0116 | 0.0060 |
| 0.20 | 0.4010 | 0.0133 | 0.0067 |
| 0.22 | 0.4633 | 0.0148 | 0.0072 |
| 0.24 | 0.5144 | 0.0160 | 0.0074 |

Its rises and masses are found in the same way. A rise that is smaller than the fit's miss gives only a rough mass.

| Along | Rise (meV) | Mass (mₑ) |
| --- | --- | --- |
| [1 0 0] | 10.55 | 0.58 |
| [−1 −2 0] | 0.80 | 7.6 |
| (−0.03, 0.00, 1.00) | 0.40 | 15 |

### Effective masses

The mass that counts for conduction averages over every valley and band that the carriers occupy. With one time τ between collisions, σ = ne²τ/m, so the calculated σ/τ and n give the tensor 1/m without any knowledge of τ.

For holes at 300 K, BoltzTraP2 returned these densities and conductivities, with σ/τ in 10¹⁶ S/(m s):

| Fermi level into the band (eV) | Holes per cm³ | xx | xy | xz | yy | yz | zz |
| --- | --- | --- | --- | --- | --- | --- | --- |
| −0.240 | 1.06×10¹⁶ | 0.0015 | 0.0000 | 0.0000 | 0.0288 | 0.0000 | 0.0000 |
| −0.220 | 2.30×10¹⁶ | 0.0032 | 0.0000 | 0.0000 | 0.0625 | 0.0000 | 0.0000 |
| −0.200 | 4.98×10¹⁶ | 0.0069 | 0.0000 | 0.0000 | 0.1355 | 0.0000 | 0.0001 |
| −0.180 | 1.08×10¹⁷ | 0.0150 | 0.0000 | 0.0000 | 0.2937 | 0.0000 | 0.0002 |
| −0.160 | 2.34×10¹⁷ | 0.0325 | 0.0000 | −0.0001 | 0.6361 | 0.0000 | 0.0005 |
| −0.140 | 5.07×10¹⁷ | 0.0703 | 0.0000 | −0.0002 | 1.3771 | 0.0000 | 0.0010 |
| −0.120 | 1.10×10¹⁸ | 0.1519 | 0.0001 | −0.0004 | 2.9763 | 0.0000 | 0.0021 |
| −0.100 | 2.36×10¹⁸ | 0.3262 | 0.0001 | −0.0009 | 6.4110 | 0.0000 | 0.0046 |
| −0.080 | 5.06×10¹⁸ | 0.6936 | 0.0002 | −0.0020 | 13.7109 | 0.0000 | 0.0098 |
| −0.060 | 1.07×10¹⁹ | 1.4440 | 0.0005 | −0.0040 | 28.8886 | 0.0000 | 0.0207 |
| −0.040 | 2.20×10¹⁹ | 2.8839 | 0.0010 | −0.0078 | 59.0830 | −0.0001 | 0.0428 |
| −0.020 | 4.33×10¹⁹ | 5.3478 | 0.0019 | −0.0133 | 114.3920 | −0.0001 | 0.0845 |
| 0.000 | 7.89×10¹⁹ | 8.8738 | 0.0027 | −0.0185 | 202.6940 | −0.0002 | 0.1550 |

Between those rows, the 1.0×10¹⁷ holes per cm³ of a net doping of 10¹⁷ have this σ/τ, in the same unit:

```
    0.0139     0.0000     0.0000
    0.0000     0.2719     0.0000
    0.0000     0.0000     0.0002
```

Dividing by ne²/mₑ = 0.2818, also in that unit, gives 1/m in 1/mₑ:

```
    0.049     0.000     0.000
    0.000     0.965     0.000
    0.000     0.000     0.001
```

Its principal masses are 1.0 along [−1 0 0], 20 along [−1 −2 0] and over 30 along [−1 0 −2]. The conductivity mass of grains side by side is their harmonic mean, 2.96 mₑ. The Fermi level lies 0.182 eV from the edge, inside the gap, where one parabolic band of free electrons would hold 2.20×10¹⁶ per cm³. The density-of-states mass is therefore (1.00×10¹⁷/2.20×10¹⁶)^(2/3) = 2.75 mₑ.

With four different tenths of the k-points left out of the fit, though never the two at the edges, the conductivity mass is 2.955, 2.955, 2.956 and 2.956. Its largest change, 4.6×10⁻⁴ mₑ, is taken as the error from the sampling.

For electrons at 300 K, BoltzTraP2 returned these densities and conductivities, with σ/τ in 10¹⁶ S/(m s):

| Fermi level into the band (eV) | Electrons per cm³ | xx | xy | xz | yy | yz | zz |
| --- | --- | --- | --- | --- | --- | --- | --- |
| −0.252 | 1.07×10¹⁶ | 0.0009 | 0.0000 | 0.0000 | 0.0557 | 0.0000 | 0.0001 |
| −0.232 | 2.32×10¹⁶ | 0.0019 | 0.0000 | 0.0000 | 0.1208 | 0.0000 | 0.0003 |
| −0.212 | 5.03×10¹⁶ | 0.0040 | 0.0000 | 0.0001 | 0.2619 | 0.0000 | 0.0006 |
| −0.192 | 1.09×10¹⁷ | 0.0087 | 0.0000 | 0.0002 | 0.5676 | 0.0000 | 0.0013 |
| −0.172 | 2.36×10¹⁷ | 0.0188 | 0.0000 | 0.0005 | 1.2299 | 0.0000 | 0.0028 |
| −0.152 | 5.12×10¹⁷ | 0.0408 | 0.0000 | 0.0010 | 2.6640 | 0.0000 | 0.0062 |
| −0.132 | 1.11×10¹⁸ | 0.0882 | 0.0000 | 0.0022 | 5.7649 | 0.0000 | 0.0133 |
| −0.112 | 2.39×10¹⁸ | 0.1904 | 0.0000 | 0.0047 | 12.4514 | 0.0000 | 0.0287 |
| −0.092 | 5.15×10¹⁸ | 0.4084 | 0.0000 | 0.0101 | 26.7825 | 0.0000 | 0.0613 |
| −0.072 | 1.10×10¹⁹ | 0.8663 | 0.0001 | 0.0214 | 57.1064 | 0.0000 | 0.1291 |
| −0.052 | 2.30×10¹⁹ | 1.7947 | 0.0001 | 0.0436 | 119.5910 | 0.0001 | 0.2632 |
| −0.032 | 4.67×10¹⁹ | 3.5545 | 0.0002 | 0.0840 | 241.7890 | 0.0002 | 0.5056 |
| −0.012 | 8.90×10¹⁹ | 6.5195 | 0.0001 | 0.1466 | 459.3430 | 0.0004 | 0.8789 |

Between those rows, the 1.0×10¹⁷ electrons per cm³ of a net doping of 10¹⁷ have this σ/τ, in the same unit:

```
    0.0080     0.0000     0.0002
    0.0000     0.5206     0.0000
    0.0002     0.0000     0.0012
```

Dividing by ne²/mₑ = 0.2818, also in that unit, gives 1/m in 1/mₑ:

```
    0.028     0.000     0.001
    0.000     1.848     0.000
    0.001     0.000     0.004
```

Its principal masses are 0.54 along [−1 0 0], over 30 along [−1 −2 0] and over 30 along (−0.03, 0.00, 1.00). The conductivity mass of grains side by side is their harmonic mean, 1.60 mₑ. The Fermi level lies 0.194 eV from the edge, inside the gap, where one parabolic band of free electrons would hold 1.37×10¹⁶ per cm³. The density-of-states mass is therefore (1.00×10¹⁷/1.37×10¹⁶)^(2/3) = 3.76 mₑ.

With four different tenths of the k-points left out of the fit, though never the two at the edges, the conductivity mass is 1.596, 1.596, 1.596 and 1.596. Its largest change, 9.5×10⁻⁵ mₑ, is taken as the error from the sampling. BoltzTraP2's four fits and sums, for both carriers, took 113 s on 4 CPUs (AMD EPYC).

Hotter carriers reach further from the edge, where a band is no longer a parabola and other valleys begin:

| Carriers | T (K) | Lightest | Middle | Heaviest | Conductivity mass | Density-of-states mass |
| --- | --- | --- | --- | --- | --- | --- |
| holes | 300 | 1.04 | 20.3 | over 30 | 2.96 | 2.75 |
| holes | 600 | 1.55 | 19.4 | over 30 | 4.30 | 2.27 |
| holes | 900 | 2.31 | 18.0 | over 30 | 6.12 | 2.17 |
| electrons | 300 | 0.541 | over 30 | over 30 | 1.60 | 3.76 |
| electrons | 600 | 0.548 | over 30 | over 30 | 1.62 | 2.80 |
| electrons | 900 | 0.551 | over 30 | over 30 | 1.64 | 2.40 |

### The undoped crystal

A band holds carriers as N = 2(m kT/2πħ²)^(3/2) levels at its edge would, with m the density-of-states mass above. Heat then excites nᵢ = √(N_c N_v) exp(−E_g/2kT) of each kind. The gap is 0.772 eV, as these bands have it, and is kept at its value for atoms at rest.

| T (K) | N_c (per cm³) | N_v (per cm³) | E_g/2kT | nᵢ (per cm³) | Fermi level above the valence top (eV) |
| --- | --- | --- | --- | --- | --- |
| 300 | 1.83×10²⁰ | 1.14×10²⁰ | 14.93 | 4.74×10¹³ | 0.380 |
| 600 | 3.33×10²⁰ | 2.43×10²⁰ | 7.47 | 1.63×10¹⁷ | 0.378 |
| 900 | 4.85×10²⁰ | 4.16×10²⁰ | 4.98 | 3.10×10¹⁸ | 0.380 |

### Limits

A mass's error bar is its largest change when a tenth of the k-points is left out of the fit. That covers the sampling alone, and not the functional or the model. Along [−1 −2 0] and [−1 0 −2] the holes' mass is over 3, so their motion that way would be by hopping, and band transport's values along it aren't to be believed. Along [−1 −2 0] and (−0.03, 0.00, 1.00) the electrons' mass is over 3, so their motion that way would be by hopping, and band transport's values along it aren't to be believed. Spin–orbit coupling is left out of F2-1, though heavy elements make up much of a band edge in the run that relaxed the cell, so that side's mass is uncertain. Any open shell's filling is the one in which the run settled, and wasn't compared with others. No Boltzmann mobility is given. Moments that heat has disordered would scatter the carriers and change their bands, which this calculation leaves out. Whether the crystal can be doped is a question for its defects.

## Thermoelectric transport in Li2Cr2AsBr5 (F2)

The bands are VASP's, in r²SCAN, with a Hubbard U where the polymorph has one.

The values are those of state F2-1, which stands for the polymorph. The bands, and any rates of scattering, are those of the calculation of the carriers.

### From the bands alone

The Seebeck coefficient S is the mean entropy that a carrier takes with it, over its charge. It depends on how the time between collisions changes with energy, and not on its size, so with few carriers, all of one kind, the bands nearly settle it. Rigid bands are filled to each doping. Two simple models show how much it hangs on the scattering: one time for all carriers, and a rate in proportion to the density of states, as sound waves give. σ/τ is the conductivity for each second of that one time. A mean S is tr(σS)/tr σ, in which each direction counts by its conductivity, so off-diagonal terms can put it outside the three entries shown. The second model's rate can turn the sign of S, which is that model's doing and no prediction. Where heat excites about as many carriers as the doping gives, electrons and holes cancel in S, which then hangs on the gap and on the ratio of their times.

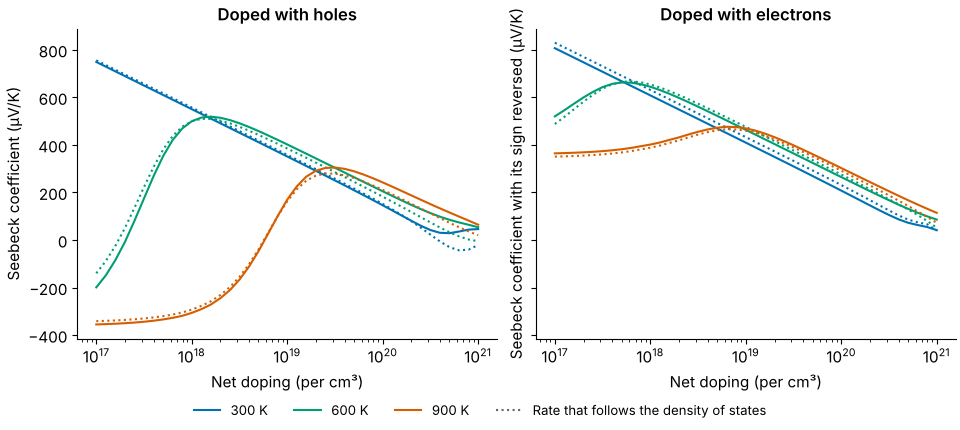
The Seebeck coefficient of Li2Cr2AsBr5 (F2) from its bands alone, for grains side by side. Solid lines give every carrier the same time between collisions, and dotted ones a rate of scattering in proportion to the density of states.

With holes, BoltzTraP2's sums give the following, with S in μV/K:

| T (K) | Net doping per cm³ | Fermi level into the band (eV) | S xx | S yy | S zz | Mean S | Mean S in the second model | σ/τ (S/(m s)) |
| --- | --- | --- | --- | --- | --- | --- | --- | --- |
| 300 | 10¹⁷ | −0.182 | +734 | +750 | +791 | +749 | +756 | 9.53×10¹⁴ |
| 300 | 3×10¹⁷ | −0.154 | +640 | +655 | +696 | +654 | +661 | 2.86×10¹⁵ |
| 300 | 10¹⁸ | −0.122 | +536 | +551 | +592 | +550 | +557 | 9.53×10¹⁵ |
| 300 | 3×10¹⁸ | −0.094 | +441 | +456 | +498 | +456 | +463 | 2.85×10¹⁶ |
| 300 | 10¹⁹ | −0.062 | +339 | +352 | +394 | +351 | +358 | 9.47×10¹⁶ |
| 300 | 3×10¹⁹ | −0.031 | +247 | +256 | +299 | +255 | +262 | 2.80×10¹⁷ |
| 300 | 10²⁰ | +0.009 | +163 | +145 | +198 | +146 | +152 | 8.76×10¹⁷ |
| 300 | 3×10²⁰ | +0.069 | +200 | +38 | +146 | +46 | +29 | 1.97×10¹⁸ |
| 300 | 10²¹ | +0.173 | +77 | +31 | +154 | +46 | −21 | 3.16×10¹⁸ |
| 600 | 10¹⁷ | −0.362 | +534 | −227 | −110 | −199 | −140 | 3.55×10¹⁵ |
| 600 | 3×10¹⁷ | −0.335 | +666 | +124 | +262 | +153 | +202 | 3.69×10¹⁵ |
| 600 | 10¹⁸ | −0.283 | +681 | +486 | +630 | +500 | +500 | 7.18×10¹⁵ |
| 600 | 3×10¹⁸ | −0.227 | +603 | +486 | +629 | +494 | +480 | 1.98×10¹⁶ |
| 600 | 10¹⁹ | −0.164 | +502 | +394 | +537 | +402 | +385 | 6.51×10¹⁶ |
| 600 | 3×10¹⁹ | −0.105 | +410 | +300 | +445 | +308 | +290 | 1.92×10¹⁷ |
| 600 | 10²⁰ | −0.036 | +314 | +195 | +345 | +205 | +182 | 5.98×10¹⁷ |
| 600 | 3×10²⁰ | +0.041 | +228 | +102 | +258 | +117 | +79 | 1.47×10¹⁸ |
| 600 | 10²¹ | +0.157 | +88 | +43 | +131 | +54 | −5 | 2.93×10¹⁸ |
| 900 | 10¹⁷ | −0.379 | +365 | −379 | −86 | −355 | −341 | 6.68×10¹⁶ |
| 900 | 3×10¹⁷ | −0.376 | +375 | −369 | −70 | −345 | −331 | 6.57×10¹⁶ |
| 900 | 10¹⁸ | −0.367 | +405 | −334 | −12 | −306 | −292 | 6.21×10¹⁶ |
| 900 | 3×10¹⁸ | −0.344 | +462 | −212 | +145 | −177 | −165 | 5.61×10¹⁶ |
| 900 | 10¹⁹ | −0.282 | +486 | +138 | +409 | +170 | +163 | 6.49×10¹⁶ |
| 900 | 3×10¹⁹ | −0.201 | +421 | +290 | +442 | +305 | +280 | 1.42×10¹⁷ |
| 900 | 10²⁰ | −0.103 | +320 | +231 | +355 | +242 | +211 | 4.31×10¹⁷ |
| 900 | 3×10²⁰ | −0.003 | +221 | +143 | +258 | +155 | +117 | 1.12×10¹⁸ |
| 900 | 10²¹ | +0.137 | +90 | +57 | +131 | +64 | +20 | 2.49×10¹⁸ |

With four different tenths of the k-points left out of the fit, the mean S at 300 K and 10¹⁹ holes per cm³ is +351.4, +351.3, +351.3 and +351.4.

With electrons, BoltzTraP2's sums give the following, with S in μV/K:

| T (K) | Net doping per cm³ | Fermi level into the band (eV) | S xx | S yy | S zz | Mean S | Mean S in the second model | σ/τ (S/(m s)) |
| --- | --- | --- | --- | --- | --- | --- | --- | --- |
| 300 | 10¹⁷ | −0.194 | −777 | −807 | −743 | −807 | −830 | 1.77×10¹⁵ |
| 300 | 3×10¹⁷ | −0.166 | −682 | −713 | −648 | −712 | −735 | 5.30×10¹⁵ |
| 300 | 10¹⁸ | −0.135 | −578 | −609 | −544 | −608 | −631 | 1.77×10¹⁶ |
| 300 | 3×10¹⁸ | −0.106 | −484 | −514 | −450 | −514 | −537 | 5.30×10¹⁶ |
| 300 | 10¹⁹ | −0.074 | −380 | −410 | −346 | −410 | −433 | 1.76×10¹⁷ |
| 300 | 3×10¹⁹ | −0.045 | −285 | −315 | −251 | −314 | −337 | 5.28×10¹⁷ |
| 300 | 10²⁰ | −0.008 | −181 | −208 | −148 | −208 | −231 | 1.74×10¹⁸ |
| 300 | 3×10²⁰ | +0.040 | −85 | −110 | −66 | −110 | −129 | 5.07×10¹⁸ |
| 300 | 10²¹ | +0.193 | +41 | −42 | −22 | −42 | −40 | 1.97×10¹⁹ |
| 600 | 10¹⁷ | −0.379 | +191 | −536 | −452 | −520 | −488 | 4.63×10¹⁵ |
| 600 | 3×10¹⁷ | −0.352 | −177 | −648 | −582 | −640 | −633 | 6.92×10¹⁵ |
| 600 | 10¹⁸ | −0.299 | −518 | −646 | −592 | −645 | −654 | 1.80×10¹⁶ |
| 600 | 3×10¹⁸ | −0.243 | −509 | −566 | −513 | −565 | −578 | 5.23×10¹⁶ |
| 600 | 10¹⁹ | −0.180 | −416 | −464 | −412 | −463 | −476 | 1.74×10¹⁷ |
| 600 | 3×10¹⁹ | −0.122 | −322 | −369 | −318 | −369 | −381 | 5.21×10¹⁷ |
| 600 | 10²⁰ | −0.053 | −216 | −265 | −216 | −265 | −275 | 1.73×10¹⁸ |
| 600 | 3×10²⁰ | +0.024 | −116 | −172 | −130 | −172 | −176 | 5.21×10¹⁸ |
| 600 | 10²¹ | +0.174 | −5 | −86 | −72 | −86 | −52 | 1.84×10¹⁹ |
| 900 | 10¹⁷ | −0.391 | +355 | −387 | −102 | −365 | −351 | 6.81×10¹⁶ |
| 900 | 3×10¹⁷ | −0.388 | +344 | −395 | −117 | −373 | −360 | 6.95×10¹⁶ |
| 900 | 10¹⁸ | −0.379 | +303 | −421 | −168 | −402 | −388 | 7.47×10¹⁶ |
| 900 | 3×10¹⁸ | −0.356 | +169 | −465 | −281 | −452 | −441 | 9.39×10¹⁶ |
| 900 | 10¹⁹ | −0.294 | −179 | −473 | −393 | −470 | −460 | 1.91×10¹⁷ |
| 900 | 3×10¹⁹ | −0.213 | −304 | −403 | −356 | −403 | −393 | 5.23×10¹⁷ |
| 900 | 10²⁰ | −0.114 | −236 | −303 | −262 | −303 | −292 | 1.72×10¹⁸ |
| 900 | 3×10²⁰ | −0.010 | −141 | −210 | −175 | −210 | −192 | 5.16×10¹⁸ |
| 900 | 10²¹ | +0.149 | −40 | −115 | −97 | −114 | −73 | 1.68×10¹⁹ |

With four different tenths of the k-points left out of the fit, the mean S at 300 K and 10¹⁹ electrons per cm³ is −409.6, −409.6, −409.6 and −409.6.

### Limits

The error bar on a Seebeck coefficient from the bands alone is its largest change when a tenth of the k-points is left out of the fit. That covers the sampling alone, and not the functional or the model. Along [−1 −2 0] and [−1 0 −2] the holes' mass is over 3, so their motion that way would be by hopping, and band transport's values along it aren't to be believed. Along [−1 −2 0] and (−0.03, 0.00, 1.00) the electrons' mass is over 3, so their motion that way would be by hopping, and band transport's values along it aren't to be believed. Spin–orbit coupling is left out of F2-1, though heavy elements make up much of a band edge in the run that relaxed the cell, so that side's mass is uncertain. U − J is 2.1 eV on Cr d, as fixed by matching HSE06's moment in this compound. The moments were started opposed, as in the lowest of the calculated orders, and the cell ended with 0.0 μB. That state is kept at every temperature. Any open shell's filling is the one in which the run settled, and wasn't compared with others. No power factor is given. Moments that heat has disordered would scatter the carriers and change their bands, which this calculation leaves out. The bands are taken as rigid, and as they are at 0 K. Whether the crystal can be doped so far, or survives these temperatures, isn't decided here.
